# Simulated properties of TaBi6SbF40, polymorph S45

The nominal charges in TaBi6SbF40 are Ta +5, Bi +5, Sb +5 and F -1. A structure search gave the polymorphs and their orderings their names. “The learned potential” is the interatomic potential of that search. Our DFT code, like VASP, is a plane-wave DFT code. These logs supplement a report on the compound, whose other calculations supply the inputs that aren't derived here.

S53, an ordered state of polymorph S45, as relaxed in r²SCAN+rVV10 with no U, in fractional coordinates:
P1; a 7.392, b 7.399, c 12.272, α 83.2, β 83.1, γ 85.1
Ta 0.146 0.672 0.069
Bi 0.596 0.572 0.333
Bi 0.074 0.095 0.836
Bi 0.169 0.643 0.570
Bi 0.644 0.170 0.072
Bi 0.570 0.597 0.835
Bi 0.671 0.146 0.572
Sb 0.091 0.065 0.341
F 0.957 0.597 0.498
F 0.034 0.196 0.209
F 0.781 0.646 0.906
F 0.997 0.355 0.798
F 0.144 0.268 0.404
F 0.856 0.496 0.298
F 0.103 0.478 0.994
F 0.706 0.531 0.696
F 0.904 0.740 0.107
F 0.623 0.418 0.494
F 0.202 0.542 0.198
F 0.116 0.823 0.914
F 0.920 0.123 0.997
F 0.014 0.847 0.306
F 0.248 0.384 0.605
F 0.733 0.400 0.103
F 0.320 0.618 0.408
F 0.340 0.512 0.801
F 0.032 0.712 0.708
F 0.904 0.231 0.600
F 0.465 0.097 0.497
F 0.530 0.708 0.194
F 0.284 0.145 0.907
F 0.494 0.856 0.797
F 0.641 0.782 0.406
F 0.336 0.996 0.300
F 0.599 0.960 0.999
F 0.210 0.030 0.696
F 0.386 0.251 0.107
F 0.120 0.923 0.491
F 0.707 0.030 0.210
F 0.619 0.324 0.911
F 0.411 0.627 0.993
F 0.510 0.341 0.302
F 0.749 0.886 0.605
F 0.233 0.892 0.094
F 0.833 0.115 0.409
F 0.841 0.014 0.803
F 0.534 0.210 0.711
F 0.400 0.732 0.599
Ta has 6 F at 1.83–2.12 Å; Bi has 6 F at 1.95–2.23 Å; Sb has 6 F at 1.86–2.03 Å.
By those neighbours, no two Ta share an anion; the Bi polyhedra share corners with one another and form isolated groups; no two Sb share an anion. All the bonds between cations and anions together form chains.

S45, an ordered state, as relaxed in r²SCAN+rVV10 with no U, in fractional coordinates:
P1; a 7.394, b 7.399, c 12.578, α 78.4, β 78.4, γ 85.1
Ta 0.545 0.268 0.364
Bi 0.458 0.732 0.633
Bi 0.766 0.541 0.871
Bi 0.040 0.765 0.369
Bi 0.731 0.960 0.130
Bi 0.959 0.232 0.633
Bi 0.268 0.041 0.870
Sb 0.236 0.459 0.140
F 0.979 0.058 0.101
F 0.438 0.039 0.390
F 0.519 0.443 0.898
F 0.060 0.479 0.601
F 0.591 0.667 0.492
F 0.334 0.909 0.009
F 0.903 0.839 0.506
F 0.166 0.580 0.009
F 0.217 0.829 0.596
F 0.173 0.284 0.903
F 0.281 0.668 0.405
F 0.325 0.234 0.099
F 0.696 0.647 0.707
F 0.854 0.304 0.794
F 0.806 0.850 0.292
F 0.649 0.193 0.210
F 0.374 0.485 0.702
F 0.013 0.625 0.799
F 0.126 0.009 0.295
F 0.486 0.875 0.203
F 0.470 0.558 0.101
F 0.939 0.518 0.401
F 0.020 0.942 0.900
F 0.556 0.981 0.600
F 0.093 0.169 0.493
F 0.832 0.406 0.009
F 0.422 0.333 0.493
F 0.662 0.098 0.993
F 0.717 0.328 0.597
F 0.671 0.785 0.903
F 0.766 0.179 0.403
F 0.827 0.719 0.094
F 0.197 0.145 0.707
F 0.352 0.803 0.794
F 0.314 0.357 0.287
F 0.153 0.683 0.208
F 0.874 0.986 0.704
F 0.514 0.124 0.796
F 0.622 0.500 0.290
F 0.005 0.373 0.207
Ta has 6 F at 1.83–2.12 Å; Bi has 6 F at 1.95–2.22 Å; Sb has 6 F at 1.86–2.03 Å.
By those neighbours, no two Ta share an anion; the Bi polyhedra share corners with one another and form isolated groups and chains; no two Sb share an anion. All the bonds between cations and anions together form chains.

A calculation below may use another cell or other axes, or relax the structure again.

## Charges and bonding of TaBi6SbF40 in polymorph S45

It is one ordered structure, in space group P1.

Bader's analysis divides space at the surfaces across which the electron density has no gradient, so that each nucleus has a basin. The basins were found in the density of all electrons, rebuilt from the projector-augmented waves, with the weights of Yu and Trinkle in critic2. The smooth valence density was then added up in them, since a grid can't resolve the cusps at the nuclei.

The cell has 48 atoms, and these vectors in Å, which fix the axes x, y and z and all fractional coordinates: a₁ = (7.3919, -0.0398, -0.0223); a₂ = (0.6678, 7.3692, -0.0202); a₃ = (1.5254, 1.3568, 12.1010). The density is that of r²SCAN+rVV10 in VASP at 600 eV, on a 3×3×2 mesh of k-points, and is tabulated on a grid of 108×108×180 points.

```
       N       E                     dE             d eps       ncg     rms          rms(c)
DAV:   1    -0.641659110723E+03   -0.64166E+03   -0.70525E+00  8576   0.296E+01    0.378E+01
DAV:   2    -0.641541073613E+03    0.11804E+00   -0.95034E-01  9816   0.105E+01    0.268E+01
DAV:   3    -0.641572857320E+03   -0.31784E-01   -0.32570E-01  9896   0.769E+00    0.621E+00
DAV:   4    -0.641550053102E+03    0.22804E-01   -0.14199E-01 10000   0.497E+00    0.979E-01
DAV:   5    -0.641551326873E+03   -0.12738E-02   -0.18890E-02  9800   0.911E-01    0.323E-01
DAV:   6    -0.641551390645E+03   -0.63772E-04   -0.25340E-03  8800   0.609E-01    0.214E-01
DAV:   7    -0.641551318356E+03    0.72289E-04   -0.20685E-04  7032   0.282E-01    0.108E-01
DAV:   8    -0.641551309652E+03    0.87039E-05   -0.15248E-04  7016   0.101E-01    0.110E-02
DAV:   9    -0.641551312209E+03   -0.25571E-05   -0.43097E-05  4648   0.559E-02
   1 F= -.64155131E+03 E0= -.64155131E+03  d E =-.103604E-18
```

This is critic2's table, with the atoms in order of atomic number. Volumes are in bohr³, each of 0.14818 Å³. The last column has the valence electrons in each basin, and the columns cp, ncp and mult, which label the sites, aren't used. Nor are Pop and Lap, the sums of the whole density and its Laplacian, which the cusps spoil.

```
* Integrated atomic properties
# Integrable properties 1 to 4
# Id   cp   ncp   Name  Z   mult     Volume            Pop             Lap          electrons
  1    1    1      F    9   --   9.87358235E+01  9.46413437E+00  4.35223426E-02  7.54662842E+00
  2    2    2      F    9   --   1.00456713E+02  9.62832261E+00  2.02951554E-02  7.65973953E+00
  3    3    3      F    9   --   9.98076316E+01  9.56023658E+00  5.36827858E-02  7.55390326E+00
  4    4    4      F    9   --   9.77181656E+01  9.52605019E+00  1.88525097E-01  7.59193513E+00
  5    5    5      F    9   --   1.00638818E+02  9.63317377E+00  2.30834849E-01  7.64889963E+00
  6    6    6      F    9   --   9.79873063E+01  9.50384678E+00  2.39390655E-01  7.58441588E+00
  7    7    7      F    9   --   1.00436530E+02  9.67278180E+00 -1.63243822E-01  7.61754438E+00
  8    8    8      F    9   --   9.69452352E+01  9.53483450E+00 -8.35330012E-01  7.58465792E+00
  9    9    9      F    9   --   9.68694871E+01  9.59956427E+00 -5.43909846E-01  7.60356290E+00
  10   10   10     F    9   --   8.91761927E+01  9.68670600E+00  9.03391033E-01  7.66322500E+00
  11   11   11     F    9   --   9.73246725E+01  9.55552597E+00  2.06902540E-01  7.59049052E+00
  12   12   12     F    9   --   8.78380078E+01  9.63616834E+00 -7.51382763E-02  7.69304021E+00
  13   13   13     F    9   --   9.13252433E+01  9.59929333E+00  2.75438519E-02  7.66357284E+00
  14   14   14     F    9   --   9.68793798E+01  9.60831566E+00 -5.75708525E-01  7.66781469E+00
  15   15   15     F    9   --   9.73750533E+01  9.58284225E+00 -4.13085926E-02  7.58950608E+00
  16   16   16     F    9   --   9.81645240E+01  9.55749278E+00 -1.18896963E-01  7.58125908E+00
  17   17   17     F    9   --   9.02828060E+01  9.58349191E+00  8.67284595E-02  7.66091940E+00
  18   18   18     F    9   --   9.55167660E+01  9.54580433E+00 -9.66335374E-03  7.57740687E+00
  19   19   19     F    9   --   9.66344045E+01  9.51361613E+00 -6.44344920E-03  7.57223020E+00
  20   20   20     F    9   --   9.53307796E+01  9.60284471E+00 -1.45920886E-01  7.56943013E+00
  21   21   21     F    9   --   9.91921795E+01  9.47874225E+00  4.94801159E-02  7.54537036E+00
  22   22   22     F    9   --   9.85172571E+01  9.55874723E+00 -1.04530768E-01  7.57996171E+00
  23   23   23     F    9   --   9.88988849E+01  9.48988672E+00  8.03851656E-02  7.55237701E+00
  24   24   24     F    9   --   9.71804097E+01  9.50603664E+00 -5.42656764E-02  7.59324789E+00
  25   25   25     F    9   --   9.89542182E+01  9.51870155E+00  3.16172541E-01  7.55074725E+00
  26   26   26     F    9   --   9.89613818E+01  9.64003267E+00  4.48668026E-01  7.66920051E+00
  27   27   27     F    9   --   9.94894368E+01  9.52305270E+00  7.72088202E-02  7.55445083E+00
  28   28   28     F    9   --   9.70497765E+01  9.53759475E+00 -1.20423644E-01  7.58493989E+00
  29   29   29     F    9   --   9.88689182E+01  9.57984095E+00  2.74607702E-02  7.58363640E+00
  30   30   30     F    9   --   8.76059993E+01  9.69885078E+00 -3.79510876E-02  7.69941302E+00
  31   31   31     F    9   --   9.87505529E+01  9.56881027E+00 -2.20682997E-01  7.57991214E+00
  32   32   32     F    9   --   8.91132358E+01  9.89828415E+00  3.98858217E-01  7.66374559E+00
  33   33   33     F    9   --   8.81496561E+01  9.64850640E+00 -2.13190221E-01  7.69672798E+00
  34   34   34     F    9   --   9.74327262E+01  9.60094298E+00 -6.82860298E-01  7.57431047E+00
  35   35   35     F    9   --   9.66667769E+01  9.66542805E+00  2.87480439E-01  7.58621728E+00
  36   36   36     F    9   --   9.64195516E+01  9.64949976E+00 -5.33443586E-02  7.63418640E+00
  37   37   37     F    9   --   8.80582034E+01  9.66186649E+00  3.07864189E-01  7.70090687E+00
  38   38   38     F    9   --   9.61524328E+01  9.52034135E+00 -1.86799467E-01  7.58220665E+00
  39   39   39     F    9   --   9.57778001E+01  9.54637156E+00 -4.95260358E-01  7.57567000E+00
  40   40   40     F    9   --   9.58769812E+01  9.73097392E+00 -1.77092971E-01  7.57032219E+00
  41   41   41     Sb   51  --   5.76496660E+01  4.69782819E+01 -7.91305312E-02  1.16634892E+01
  42   42   42     Ta   73  --   6.15949681E+01  6.53122564E+01  8.55320581E-01  9.81086987E+00
  43   43   43     Bi   83  --   8.20089172E+01  7.87394830E+01  8.91292060E-02  1.40403752E+01
  44   44   44     Bi   83  --   8.15544714E+01  7.50795392E+01  6.39670068E-02  1.40333455E+01
  45   45   45     Bi   83  --   8.22873524E+01  7.32177579E+01  1.60576134E-01  1.40418118E+01
  46   46   46     Bi   83  --   8.19278855E+01  7.43719076E+01  1.60388224E-01  1.40375152E+01
  47   47   47     Bi   83  --   8.14738926E+01  7.27896937E+01  1.11031830E-01  1.40320853E+01
  48   48   48     Bi   83  --   8.22912353E+01  7.61538745E+01 -4.93711931E-01  1.40427836E+01
------------------------------------------------------------------------------------------------
  Sum                            4.45334831E+03  9.46260352E+02 -5.89356342E-12  4.10000008E+02
```

critic2 took 10.4 s, reading the grids included, with 16 threads (Intel(R) Xeon(R) Processor).

The basins hold 410.000 of the cell's 410 valence electrons, and fill 659.92 of its 659.92 Å³. An atom's charge is the valence count that the calculation gives it, less the electrons N in its basin. Its radius is that of a sphere of the basin's volume.

| Site | Atoms | Fractional position | Valence | N | Charge (e) | Volume (Å³) | Radius (Å) |
| --- | --- | --- | --- | --- | --- | --- | --- |
| Ta | 1 | 0.146 0.672 0.069 | 13 | 9.811 | +3.189 | 9.13 | 1.30 |
| Bi1 | 1 | 0.596 0.572 0.333 | 17 | 14.040 | +2.960 | 12.15 | 1.43 |
| Bi2 | 1 | 0.074 0.095 0.836 | 17 | 14.033 | +2.967 | 12.09 | 1.42 |
| Bi3 | 1 | 0.169 0.643 0.570 | 17 | 14.042 | +2.958 | 12.19 | 1.43 |
| Bi4 | 1 | 0.644 0.170 0.072 | 17 | 14.037 | +2.963 | 12.14 | 1.43 |
| Bi5 | 1 | 0.570 0.597 0.835 | 17 | 14.032 | +2.968 | 12.07 | 1.42 |
| Bi6 | 1 | 0.671 0.146 0.572 | 17 | 14.043 | +2.957 | 12.19 | 1.43 |
| Sb | 1 | 0.091 0.065 0.341 | 15 | 11.664 | +3.336 | 8.54 | 1.27 |
| F1 | 1 | 0.957 0.597 0.498 | 7 | 7.547 | -0.547 | 14.63 | 1.52 |
| F2 | 1 | 0.034 0.196 0.209 | 7 | 7.660 | -0.660 | 14.89 | 1.53 |
| F3 | 1 | 0.781 0.646 0.906 | 7 | 7.554 | -0.554 | 14.79 | 1.52 |
| F4 | 1 | 0.997 0.355 0.798 | 7 | 7.592 | -0.592 | 14.48 | 1.51 |
| F5 | 1 | 0.144 0.268 0.404 | 7 | 7.649 | -0.649 | 14.91 | 1.53 |
| F6 | 1 | 0.856 0.496 0.298 | 7 | 7.584 | -0.584 | 14.52 | 1.51 |
| F7 | 1 | 0.103 0.478 0.994 | 7 | 7.617 | -0.617 | 14.88 | 1.53 |
| F8 | 1 | 0.706 0.531 0.696 | 7 | 7.585 | -0.585 | 14.37 | 1.51 |
| F9 | 1 | 0.904 0.740 0.107 | 7 | 7.604 | -0.604 | 14.35 | 1.51 |
| F10 | 1 | 0.623 0.418 0.494 | 7 | 7.663 | -0.663 | 13.21 | 1.47 |
| F11 | 1 | 0.202 0.542 0.198 | 7 | 7.590 | -0.590 | 14.42 | 1.51 |
| F12 | 1 | 0.116 0.823 0.914 | 7 | 7.693 | -0.693 | 13.02 | 1.46 |
| F13 | 1 | 0.920 0.123 0.997 | 7 | 7.664 | -0.664 | 13.53 | 1.48 |
| F14 | 1 | 0.014 0.847 0.306 | 7 | 7.668 | -0.668 | 14.36 | 1.51 |
| F15 | 1 | 0.248 0.384 0.605 | 7 | 7.590 | -0.590 | 14.43 | 1.51 |
| F16 | 1 | 0.733 0.400 0.103 | 7 | 7.581 | -0.581 | 14.55 | 1.51 |
| F17 | 1 | 0.320 0.618 0.408 | 7 | 7.661 | -0.661 | 13.38 | 1.47 |
| F18 | 1 | 0.340 0.512 0.801 | 7 | 7.577 | -0.577 | 14.15 | 1.50 |
| F19 | 1 | 0.032 0.712 0.708 | 7 | 7.572 | -0.572 | 14.32 | 1.51 |
| F20 | 1 | 0.904 0.231 0.600 | 7 | 7.569 | -0.569 | 14.13 | 1.50 |
| F21 | 1 | 0.465 0.097 0.497 | 7 | 7.545 | -0.545 | 14.70 | 1.52 |
| F22 | 1 | 0.530 0.708 0.194 | 7 | 7.580 | -0.580 | 14.60 | 1.52 |
| F23 | 1 | 0.284 0.145 0.907 | 7 | 7.552 | -0.552 | 14.66 | 1.52 |
| F24 | 1 | 0.494 0.856 0.797 | 7 | 7.593 | -0.593 | 14.40 | 1.51 |
| F25 | 1 | 0.641 0.782 0.406 | 7 | 7.551 | -0.551 | 14.66 | 1.52 |
| F26 | 1 | 0.336 0.996 0.300 | 7 | 7.669 | -0.669 | 14.66 | 1.52 |
| F27 | 1 | 0.599 0.960 0.999 | 7 | 7.554 | -0.554 | 14.74 | 1.52 |
| F28 | 1 | 0.210 0.030 0.696 | 7 | 7.585 | -0.585 | 14.38 | 1.51 |
| F29 | 1 | 0.386 0.251 0.107 | 7 | 7.584 | -0.584 | 14.65 | 1.52 |
| F30 | 1 | 0.120 0.923 0.491 | 7 | 7.699 | -0.699 | 12.98 | 1.46 |
| F31 | 1 | 0.707 0.030 0.210 | 7 | 7.580 | -0.580 | 14.63 | 1.52 |
| F32 | 1 | 0.619 0.324 0.911 | 7 | 7.664 | -0.664 | 13.21 | 1.47 |
| F33 | 1 | 0.411 0.627 0.993 | 7 | 7.697 | -0.697 | 13.06 | 1.46 |
| F34 | 1 | 0.510 0.341 0.302 | 7 | 7.574 | -0.574 | 14.44 | 1.51 |
| F35 | 1 | 0.749 0.886 0.605 | 7 | 7.586 | -0.586 | 14.32 | 1.51 |
| F36 | 1 | 0.233 0.892 0.094 | 7 | 7.634 | -0.634 | 14.29 | 1.51 |
| F37 | 1 | 0.833 0.115 0.409 | 7 | 7.701 | -0.701 | 13.05 | 1.46 |
| F38 | 1 | 0.841 0.014 0.803 | 7 | 7.582 | -0.582 | 14.25 | 1.50 |
| F39 | 1 | 0.534 0.210 0.711 | 7 | 7.576 | -0.576 | 14.19 | 1.50 |
| F40 | 1 | 0.400 0.732 0.599 | 7 | 7.570 | -0.570 | 14.21 | 1.50 |

For an error bar the charges were found again in r²SCAN with lighter settings: 500 eV, a 2×2×1 mesh, a grid of 90×90×150 points and no rVV10.

```
* Integrated atomic properties
# Integrable properties 1 to 4
# Id   cp   ncp   Name  Z   mult     Volume            Pop             Lap          electrons
  1    1    1      F    9   --   9.87485704E+01  9.55247734E+00  1.88358451E-01  7.54605341E+00
  2    2    2      F    9   --   1.00469412E+02  9.61311219E+00  2.70889050E-01  7.65920173E+00
  3    3    3      F    9   --   9.98396296E+01  9.64927951E+00 -8.27573979E-02  7.55348508E+00
  4    4    4      F    9   --   9.75766677E+01  9.54604218E+00 -4.67666562E-01  7.59040060E+00
  5    5    5      F    9   --   1.00727443E+02  9.75821834E+00 -4.04435440E-01  7.64914702E+00
  6    6    6      F    9   --   9.78422757E+01  9.55321543E+00 -5.61746563E-01  7.58280674E+00
  7    7    7      F    9   --   1.00562812E+02  9.71798063E+00  2.27398362E-01  7.61713544E+00
  8    8    8      F    9   --   9.69446222E+01  9.47387898E+00 -1.51246360E-01  7.58431896E+00
  9    9    9      F    9   --   9.69137776E+01  9.53068817E+00  6.21705561E-01  7.60265126E+00
  10   10   10     F    9   --   8.90445794E+01  9.73832114E+00  2.05558491E-01  7.66325190E+00
  11   11   11     F    9   --   9.72702474E+01  9.68686859E+00  3.95303891E-01  7.58901301E+00
  12   12   12     F    9   --   8.78566416E+01  9.72062130E+00  1.48938073E-01  7.69414239E+00
  13   13   13     F    9   --   9.11349666E+01  9.62704520E+00 -6.81391195E-01  7.66345712E+00
  14   14   14     F    9   --   9.68673655E+01  9.69648341E+00 -1.24024750E+00  7.66713298E+00
  15   15   15     F    9   --   9.72452954E+01  9.49225819E+00 -4.22800122E-01  7.58837111E+00
  16   16   16     F    9   --   9.80833534E+01  9.60122624E+00 -6.72060581E-02  7.58039193E+00
  17   17   17     F    9   --   9.03276755E+01  9.59347108E+00 -3.59393040E-02  7.66162851E+00
  18   18   18     F    9   --   9.54750671E+01  9.56220049E+00  3.32706415E-01  7.57647079E+00
  19   19   19     F    9   --   9.65615108E+01  9.91408574E+00 -2.74254045E-01  7.57159443E+00
  20   20   20     F    9   --   9.53079105E+01  9.61874310E+00  1.86276392E-01  7.56847611E+00
  21   21   21     F    9   --   9.92675728E+01  9.46089351E+00  1.54251744E-01  7.54506221E+00
  22   22   22     F    9   --   9.84418979E+01  9.57111542E+00 -4.42750306E-01  7.57923595E+00
  23   23   23     F    9   --   9.89134569E+01  9.57189774E+00  2.80816555E-01  7.55187532E+00
  24   24   24     F    9   --   9.70098427E+01  9.48462594E+00 -1.17367222E+00  7.59164237E+00
  25   25   25     F    9   --   9.89945025E+01  9.50451941E+00  6.22726629E-02  7.55049019E+00
  26   26   26     F    9   --   9.87459825E+01  9.67406446E+00  8.57340974E-01  7.66797330E+00
  27   27   27     F    9   --   9.94641597E+01  9.61602041E+00  2.11210946E-01  7.55386857E+00
  28   28   28     F    9   --   9.70592287E+01  9.50374180E+00 -1.03946789E+00  7.58465530E+00
  29   29   29     F    9   --   9.87700639E+01  9.53010694E+00 -8.47179524E-01  7.58268492E+00
  30   30   30     F    9   --   8.74452601E+01  9.70203744E+00  1.08064268E+00  7.69952807E+00
  31   31   31     F    9   --   9.87051638E+01  9.44152422E+00 -6.24862456E-01  7.57953086E+00
  32   32   32     F    9   --   8.91150390E+01  9.63580228E+00  3.35525728E-01  7.66460390E+00
  33   33   33     F    9   --   8.80729899E+01  9.76230582E+00  8.05825526E-01  7.69723851E+00
  34   34   34     F    9   --   9.74169578E+01  9.56671206E+00 -9.74983522E-03  7.57347997E+00
  35   35   35     F    9   --   9.65151581E+01  9.51025656E+00 -1.30166180E+00  7.58493804E+00
  36   36   36     F    9   --   9.63598741E+01  9.80074618E+00 -4.21395279E-01  7.63309052E+00
  37   37   37     F    9   --   8.80706694E+01  9.65426199E+00 -2.55810198E-01  7.70149822E+00
  38   38   38     F    9   --   9.61302876E+01  9.48228475E+00  3.47634125E-01  7.58138082E+00
  39   39   39     F    9   --   9.56943798E+01  9.62851820E+00 -6.14381162E-01  7.57502811E+00
  40   40   40     F    9   --   9.58454943E+01  9.88371015E+00  1.95685801E-01  7.56943152E+00
  41   41   41     Sb   51  --   5.77862587E+01  4.93530559E+01  1.61614813E+00  1.16653480E+01
  42   42   42     Ta   73  --   6.17999888E+01  6.36129520E+01 -6.40209902E-01  9.81481987E+00
  43   43   43     Bi   83  --   8.22080917E+01  7.30993096E+01  2.16122242E-01  1.40431979E+01
  44   44   44     Bi   83  --   8.17914544E+01  7.30665633E+01 -2.40278482E-02  1.40362063E+01
  45   45   45     Bi   83  --   8.25576951E+01  7.43671951E+01  1.30149881E-01  1.40440806E+01
  46   46   46     Bi   83  --   8.21187822E+01  8.14592687E+01  1.07736406E+00  1.40396638E+01
  47   47   47     Bi   83  --   8.17102071E+01  7.56791423E+01  7.57420894E-01  1.40349201E+01
  48   48   48     Bi   83  --   8.25380236E+01  7.57956726E+01  1.07931235E+00  1.40454091E+01
------------------------------------------------------------------------------------------------
  Sum                            4.45334831E+03  9.51064522E+02 -9.87498971E-12  4.10000013E+02
```

critic2 took 5.0 s, reading the grids included, with 16 threads (AMD EPYC).

Then they were found with those settings in the hybrid HSE06.

```
       N       E                     dE             d eps       ncg     rms          rms(c)
DAV:   1    -0.276410698493E+03   -0.27641E+03   -0.47505E+00  3040   0.121E+01    0.593E+01
DAV:   2    -0.276516588985E+03   -0.10589E+00   -0.86045E-01  3440   0.668E+00    0.786E+01
DAV:   3    -0.276521449901E+03   -0.48609E-02   -0.12229E-01  2800   0.204E+00    0.769E+01
DAV:   4    -0.276521732507E+03   -0.28261E-03   -0.33453E-02  2644   0.137E+00    0.692E+01
DAV:   5    -0.276521624545E+03    0.10796E-03   -0.97058E-03  2088   0.711E-01    0.573E+01
DAV:   6    -0.276521484343E+03    0.14020E-03   -0.22362E-03  1076   0.542E-01    0.446E+01
DAV:   7    -0.276521489632E+03   -0.52894E-05   -0.13718E-03   992   0.496E-01    0.347E+01
DAV:   8    -0.276521596187E+03   -0.10655E-03   -0.13087E-03   992   0.490E-01    0.276E+01
DAV:   9    -0.276521720204E+03   -0.12402E-03   -0.95841E-04   956   0.481E-01    0.215E+01
DAV:  10    -0.276521837325E+03   -0.11712E-03   -0.81686E-04   932   0.479E-01    0.167E+01
DAV:  11    -0.276521942525E+03   -0.10520E-03   -0.74118E-04   904   0.458E-01    0.129E+01
DAV:  12    -0.276522035172E+03   -0.92647E-04   -0.66977E-04   880   0.462E-01    0.992E+00
DAV:  13    -0.276522117640E+03   -0.82468E-04   -0.63877E-04   868   0.422E-01    0.772E+00
DAV:  14    -0.276522188934E+03   -0.71294E-04   -0.57895E-04   864   0.430E-01
   1 F= -.27652219E+03 E0= -.27652219E+03  d E =-.615905-148
```

```
* Integrated atomic properties
# Integrable properties 1 to 4
# Id   cp   ncp   Name  Z   mult     Volume            Pop             Lap          electrons
  1    1    1      F    9   --   9.88463589E+01  9.55834586E+00  2.12171160E-01  7.55192054E+00
  2    2    2      F    9   --   1.00546010E+02  9.61804576E+00  2.84701212E-01  7.66372346E+00
  3    3    3      F    9   --   9.99095875E+01  9.65529527E+00 -5.32132980E-02  7.55943921E+00
  4    4    4      F    9   --   9.77729533E+01  9.55490674E+00 -4.54325891E-01  7.59919899E+00
  5    5    5      F    9   --   1.00793907E+02  9.76283181E+00 -4.51312303E-01  7.65349211E+00
  6    6    6      F    9   --   9.79685066E+01  9.56156291E+00 -5.24327898E-01  7.59099486E+00
  7    7    7      F    9   --   1.00807672E+02  9.73236389E+00  1.99316266E-01  7.63138478E+00
  8    8    8      F    9   --   9.71535771E+01  9.48300767E+00 -1.41397285E-01  7.59338168E+00
  9    9    9      F    9   --   9.72094897E+01  9.54511963E+00  5.89538670E-01  7.61692673E+00
  10   10   10     F    9   --   8.92646431E+01  9.74965154E+00  1.52957462E-01  7.67458225E+00
  11   11   11     F    9   --   9.75787716E+01  9.70152421E+00  3.81389493E-01  7.60353061E+00
  12   12   12     F    9   --   8.79658006E+01  9.73105132E+00  1.55024015E-01  7.70447255E+00
  13   13   13     F    9   --   9.13113967E+01  9.63825422E+00 -7.06061639E-01  7.67443376E+00
  14   14   14     F    9   --   9.69117404E+01  9.70056932E+00 -1.17132406E+00  7.67094804E+00
  15   15   15     F    9   --   9.74538333E+01  9.50110399E+00 -4.94104176E-01  7.59723398E+00
  16   16   16     F    9   --   9.82192689E+01  9.60792243E+00  3.70813901E-02  7.58695087E+00
  17   17   17     F    9   --   9.05369951E+01  9.60486369E+00 -4.26758150E-02  7.67288398E+00
  18   18   18     F    9   --   9.56211208E+01  9.56896901E+00  3.00529735E-01  7.58324118E+00
  19   19   19     F    9   --   9.67680478E+01  9.92276115E+00 -2.76879869E-01  7.58039705E+00
  20   20   20     F    9   --   9.54856634E+01  9.62528620E+00  2.24731544E-01  7.57509908E+00
  21   21   21     F    9   --   9.93679599E+01  9.46690482E+00  1.58869207E-01  7.55105440E+00
  22   22   22     F    9   --   9.86037003E+01  9.57962790E+00 -4.53754882E-01  7.58761236E+00
  23   23   23     F    9   --   9.89982622E+01  9.57796801E+00  2.96885974E-01  7.55786497E+00
  24   24   24     F    9   --   9.72064632E+01  9.49363085E+00 -1.16447921E+00  7.60056819E+00
  25   25   25     F    9   --   9.91126916E+01  9.51112286E+00  5.61233994E-02  7.55700676E+00
  26   26   26     F    9   --   9.88454230E+01  9.67891647E+00  8.91133957E-01  7.67252970E+00
  27   27   27     F    9   --   9.95599582E+01  9.62266928E+00  2.67827984E-01  7.56036234E+00
  28   28   28     F    9   --   9.72625951E+01  9.51229252E+00 -1.05779386E+00  7.59318469E+00
  29   29   29     F    9   --   9.89009459E+01  9.53833461E+00 -9.51823651E-01  7.59066599E+00
  30   30   30     F    9   --   8.76084069E+01  9.71017163E+00  1.07171125E+00  7.70754420E+00
  31   31   31     F    9   --   9.88845316E+01  9.44985057E+00 -6.41619921E-01  7.58759202E+00
  32   32   32     F    9   --   8.93244669E+01  9.64697104E+00  2.74032776E-01  7.67562060E+00
  33   33   33     F    9   --   8.82041772E+01  9.77287680E+00  8.45487830E-01  7.70771236E+00
  34   34   34     F    9   --   9.75726918E+01  9.57336655E+00 -4.76585827E-03  7.58007468E+00
  35   35   35     F    9   --   9.67191083E+01  9.51933800E+00 -1.28353746E+00  7.59401091E+00
  36   36   36     F    9   --   9.66212066E+01  9.81426820E+00 -4.27595553E-01  7.64652326E+00
  37   37   37     F    9   --   8.82292316E+01  9.66219402E+00 -2.49452810E-01  7.70924908E+00
  38   38   38     F    9   --   9.62948266E+01  9.48902180E+00  3.51113378E-01  7.58810153E+00
  39   39   39     F    9   --   9.58939704E+01  9.63726233E+00 -5.68020409E-01  7.58384345E+00
  40   40   40     F    9   --   9.60181758E+01  9.89001974E+00  2.55638415E-01  7.57595636E+00
  41   41   41     Sb   51  --   5.73655573E+01  4.93341209E+01  1.52109464E+00  1.16465937E+01
  42   42   42     Ta   73  --   6.11730405E+01  6.35503386E+01 -6.48571848E-01  9.75268592E+00
  43   43   43     Bi   83  --   8.12971239E+01  7.30566786E+01  2.11078390E-01  1.40009703E+01
  44   44   44     Bi   83  --   8.08878957E+01  7.30236094E+01 -4.90973071E-02  1.39937691E+01
  45   45   45     Bi   83  --   8.16333471E+01  7.43240008E+01  1.91982487E-01  1.40013489E+01
  46   46   46     Bi   83  --   8.12076376E+01  8.14169454E+01  1.06157598E+00  1.39976847E+01
  47   47   47     Bi   83  --   8.08118758E+01  7.56366367E+01  7.64798643E-01  1.39929680E+01
  48   48   48     Bi   83  --   8.16176927E+01  7.57524286E+01  1.05933974E+00  1.40026789E+01
------------------------------------------------------------------------------------------------
  Sum                            4.45334831E+03  9.51065004E+02 -5.94280181E-12  4.10000013E+02
```

The error bar is the root of the sum of the squares of the two changes in each element's mean. It covers the settings and the choice between these two functionals, and not the choice of how to divide space.

| Element | First run (e) | Lighter settings (e) | HSE06 (e) | ± |
| --- | --- | --- | --- | --- |
| Ta | +3.189 | +3.185 | +3.247 | 0.062 |
| Bi | +2.962 | +2.959 | +3.002 | 0.042 |
| Sb | +3.336 | +3.335 | +3.353 | 0.019 |
| F | -0.607 | -0.607 | -0.615 | 0.008 |

Hirshfeld's rule divides space otherwise. It shares the density at each point among the atoms in proportion to their free, neutral densities, and usually gives smaller charges. Here it was applied to the smooth valence density of the first run.

```
* Integrated atomic properties
# Integrable properties 1 to 4
# Id   cp   ncp   Name  Z   mult     Volume            Pop             Lap          electrons
  1    1    1      F    9   --   7.72927618E+01  9.08158992E+00 -1.50685585E+00  7.15934958E+00
  2    2    2      F    9   --   7.59652855E+01  9.15495907E+00 -1.74915581E+00  7.18141181E+00
  3    3    3      F    9   --   7.73609740E+01  9.17271934E+00 -1.53118419E+00  7.16168402E+00
  4    4    4      F    9   --   7.47245248E+01  9.12661753E+00 -1.58222478E+00  7.18807090E+00
  5    5    5      F    9   --   7.72909556E+01  9.17112564E+00 -1.69658182E+00  7.18182098E+00
  6    6    6      F    9   --   7.49687934E+01  9.10338720E+00 -1.58411906E+00  7.17943291E+00
  7    7    7      F    9   --   7.62736469E+01  9.24562663E+00 -1.65724947E+00  7.18369008E+00
  8    8    8      F    9   --   7.48605018E+01  9.13931760E+00 -1.56361775E+00  7.18468909E+00
  9    9    9      F    9   --   7.29144684E+01  9.15985938E+00 -1.72330877E+00  7.15653830E+00
  10   10   10     F    9   --   6.46237635E+01  9.18923257E+00 -2.11564140E+00  7.16169599E+00
  11   11   11     F    9   --   7.40351167E+01  9.12000724E+00 -1.69169706E+00  7.14747602E+00
  12   12   12     F    9   --   6.28518279E+01  9.11042597E+00 -2.21205844E+00  7.16286141E+00
  13   13   13     F    9   --   6.56574600E+01  9.09887712E+00 -2.12579050E+00  7.15908565E+00
  14   14   14     F    9   --   7.28048742E+01  9.12871113E+00 -1.79301845E+00  7.18333216E+00
  15   15   15     F    9   --   7.45585010E+01  9.18181552E+00 -1.58883940E+00  7.18398772E+00
  16   16   16     F    9   --   7.46033235E+01  9.15391890E+00 -1.61687670E+00  7.17323437E+00
  17   17   17     F    9   --   6.53690267E+01  9.08588065E+00 -2.11181464E+00  7.15924720E+00
  18   18   18     F    9   --   7.32594024E+01  9.14456031E+00 -1.60594534E+00  7.17167924E+00
  19   19   19     F    9   --   7.48616582E+01  9.11987311E+00 -1.55531721E+00  7.17394637E+00
  20   20   20     F    9   --   7.36416776E+01  9.20595862E+00 -1.58911401E+00  7.16800800E+00
  21   21   21     F    9   --   7.78371253E+01  9.09758163E+00 -1.49799900E+00  7.15949168E+00
  22   22   22     F    9   --   7.53265750E+01  9.15779288E+00 -1.58878243E+00  7.17448335E+00
  23   23   23     F    9   --   7.70433564E+01  9.10432691E+00 -1.52057675E+00  7.16209017E+00
  24   24   24     F    9   --   7.40571620E+01  9.10356901E+00 -1.59508813E+00  7.18631135E+00
  25   25   25     F    9   --   7.74403794E+01  9.13620310E+00 -1.50568155E+00  7.16355335E+00
  26   26   26     F    9   --   7.45582789E+01  9.16537933E+00 -1.76449292E+00  7.18962553E+00
  27   27   27     F    9   --   7.73284107E+01  9.13742338E+00 -1.52116597E+00  7.16413690E+00
  28   28   28     F    9   --   7.49936690E+01  9.14213800E+00 -1.56037977E+00  7.18500939E+00
  29   29   29     F    9   --   7.55224539E+01  9.17868270E+00 -1.59075834E+00  7.17793841E+00
  30   30   30     F    9   --   6.32422856E+01  9.15363552E+00 -2.24433942E+00  7.14984838E+00
  31   31   31     F    9   --   7.59773330E+01  9.17319524E+00 -1.56239216E+00  7.17977257E+00
  32   32   32     F    9   --   6.45416663E+01  9.39940488E+00 -2.13010830E+00  7.16075080E+00
  33   33   33     F    9   --   6.28229683E+01  9.11935726E+00 -2.22699455E+00  7.16300490E+00
  34   34   34     F    9   --   7.48466245E+01  9.20183831E+00 -1.59551677E+00  7.17071250E+00
  35   35   35     F    9   --   7.42524607E+01  9.26721879E+00 -1.58355479E+00  7.18353712E+00
  36   36   36     F    9   --   7.28859135E+01  9.21342279E+00 -1.70275428E+00  7.19165582E+00
  37   37   37     F    9   --   6.35690048E+01  9.11656488E+00 -2.23737292E+00  7.15119492E+00
  38   38   38     F    9   --   7.38694709E+01  9.11987608E+00 -1.59955713E+00  7.17728965E+00
  39   39   39     F    9   --   7.42822611E+01  9.15084693E+00 -1.56106309E+00  7.17558384E+00
  40   40   40     F    9   --   7.40413861E+01  9.33428448E+00 -1.59084019E+00  7.16910151E+00
  41   41   41     Sb   51  --   1.74539847E+02  4.94706429E+01  9.35343674E+00  1.41811630E+01
  42   42   42     Ta   73  --   1.91406151E+02  6.76703589E+01  9.42135135E+00  1.22018557E+01
  43   43   43     Bi   83  --   1.96142384E+02  8.08051147E+01  8.32525595E+00  1.61281691E+01
  44   44   44     Bi   83  --   1.94445506E+02  7.71527203E+01  8.34545361E+00  1.61287265E+01
  45   45   45     Bi   83  --   1.94971890E+02  7.52772136E+01  8.31886363E+00  1.61232678E+01
  46   46   46     Bi   83  --   1.96778817E+02  7.64395950E+01  8.33412151E+00  1.61274372E+01
  47   47   47     Bi   83  --   1.94278889E+02  7.48634345E+01  8.35649187E+00  1.61280743E+01
  48   48   48     Bi   83  --   1.94427494E+02  7.82140661E+01  8.32485442E+00  1.61249807E+01
------------------------------------------------------------------------------------------------
  Sum                            4.45334831E+03  9.46260352E+02  1.21552546E-10  4.10000008E+02
```

critic2 took 12.6 s, reading the grids included, with 16 threads (Intel(R) Xeon(R) Processor).

| Element | Valence | Mean N | Hirshfeld charge (e) | Bader charge (e) |
| --- | --- | --- | --- | --- |
| Ta | 13 | 12.202 | +0.798 | +3.189 |
| Bi | 17 | 16.127 | +0.873 | +2.962 |
| Sb | 15 | 14.181 | +0.819 | +3.336 |
| F | 7 | 7.171 | -0.171 | -0.607 |

The nominal charges are oxidation states that were assumed with the composition, and not calculated, so they need not be this structure's. Against them the mean Bader charges are Ta +3.19 for +5 (64%), Bi +2.96 for +5 (59%), Sb +3.34 for +5 (67%) and F -0.61 for -1 (61%).

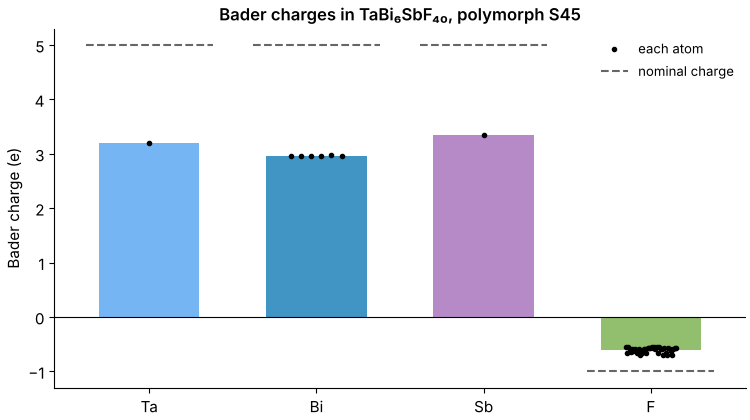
The Bader charge of each atom (dots) and each element's mean (bars), with the assumed nominal charges (dashed).

Neighbours are pairs with no third atom in the sphere that they span, and within 1.2 times either atom's nearest distance, with each distance scaled by the two covalent radii. A contact with under a fifth of the density of the densest one between the same elements is left out, as is one whose line dips twice. Along each pair's straight line the density of all electrons was interpolated, and its least value found. That lies close to the bond critical point of an unbent bond. It is low where closed shells touch, and higher where electrons are shared. Its place divides the distance into two radii.

| Pair | Distance (Å) | In the cell | Least density (e/Å³) | First radius (Å) | Second radius (Å) |
| --- | --- | --- | --- | --- | --- |
| Ta–F11 | 1.831 | 1 | 1.203 | 0.97 | 0.86 |
| Ta–F9 | 1.839 | 1 | 1.182 | 0.97 | 0.86 |
| Ta–F7 | 1.859 | 1 | 1.122 | 0.99 | 0.87 |
| Ta–F36 | 1.868 | 1 | 1.099 | 0.99 | 0.88 |
| Ta–F33 | 2.079 | 1 | 0.598 | 1.10 | 0.98 |
| Ta–F12 | 2.116 | 1 | 0.542 | 1.12 | 0.99 |
| Sb–F5 | 1.857 | 1 | 1.030 | 0.95 | 0.91 |
| Sb–F2 | 1.859 | 1 | 1.019 | 0.97 | 0.89 |
| Sb–F26 | 1.865 | 1 | 1.006 | 0.95 | 0.91 |
| Sb–F14 | 1.868 | 1 | 1.003 | 0.97 | 0.90 |
| Sb–F37 | 2.012 | 1 | 0.678 | 1.05 | 0.97 |
| Sb–F30 | 2.034 | 1 | 0.630 | 1.04 | 1.00 |
| Bi3–F1 | 1.954 | 1 | 0.951 | 1.06 | 0.90 |
| Bi6–F21 | 1.955 | 1 | 0.950 | 1.06 | 0.90 |
| Bi1–F25 | 1.956 | 1 | 0.947 | 1.06 | 0.90 |
| Bi2–F23 | 1.956 | 1 | 0.948 | 1.06 | 0.90 |
| Bi5–F3 | 1.957 | 1 | 0.945 | 1.06 | 0.90 |
| Bi4–F27 | 1.958 | 1 | 0.943 | 1.06 | 0.90 |
| Bi6–F39 | 1.963 | 1 | 0.923 | 1.06 | 0.90 |
| Bi3–F19 | 1.965 | 1 | 0.920 | 1.06 | 0.90 |
| Bi4–F31 | 1.965 | 1 | 0.920 | 1.06 | 0.90 |
| Bi1–F22 | 1.966 | 1 | 0.919 | 1.06 | 0.90 |
| Bi1–F6 | 1.966 | 1 | 0.919 | 1.06 | 0.90 |
| Bi3–F40 | 1.966 | 1 | 0.927 | 1.06 | 0.90 |
| Bi4–F29 | 1.966 | 1 | 0.919 | 1.06 | 0.90 |
| Bi6–F20 | 1.966 | 1 | 0.926 | 1.06 | 0.90 |
| Bi3–F15 | 1.967 | 1 | 0.915 | 1.06 | 0.90 |
| Bi1–F34 | 1.968 | 1 | 0.924 | 1.06 | 0.91 |
| Bi2–F28 | 1.968 | 1 | 0.912 | 1.06 | 0.91 |
| Bi5–F18 | 1.969 | 1 | 0.920 | 1.06 | 0.91 |
| Bi6–F35 | 1.969 | 1 | 0.913 | 1.06 | 0.91 |
| Bi5–F8 | 1.970 | 1 | 0.910 | 1.06 | 0.91 |
| Bi5–F24 | 1.970 | 1 | 0.911 | 1.06 | 0.91 |
| Bi2–F38 | 1.971 | 1 | 0.916 | 1.06 | 0.91 |
| Bi4–F16 | 1.971 | 1 | 0.914 | 1.06 | 0.91 |
| Bi2–F4 | 1.972 | 1 | 0.907 | 1.06 | 0.91 |
| Bi2–F12 | 2.139 | 1 | 0.591 | 1.13 | 1.01 |
| Bi6–F10 | 2.145 | 1 | 0.580 | 1.14 | 1.01 |
| Bi5–F32 | 2.146 | 1 | 0.578 | 1.14 | 1.01 |
| Bi4–F13 | 2.151 | 1 | 0.572 | 1.14 | 1.01 |
| Bi1–F17 | 2.156 | 1 | 0.563 | 1.14 | 1.01 |
| Bi5–F33 | 2.165 | 1 | 0.551 | 1.15 | 1.02 |
| Bi3–F17 | 2.170 | 1 | 0.545 | 1.15 | 1.02 |
| Bi2–F13 | 2.178 | 1 | 0.532 | 1.15 | 1.02 |
| Bi4–F32 | 2.178 | 1 | 0.533 | 1.15 | 1.02 |
| Bi1–F10 | 2.183 | 1 | 0.525 | 1.16 | 1.03 |
| Bi3–F30 | 2.201 | 1 | 0.501 | 1.17 | 1.03 |
| Bi6–F37 | 2.230 | 1 | 0.465 | 1.18 | 1.05 |

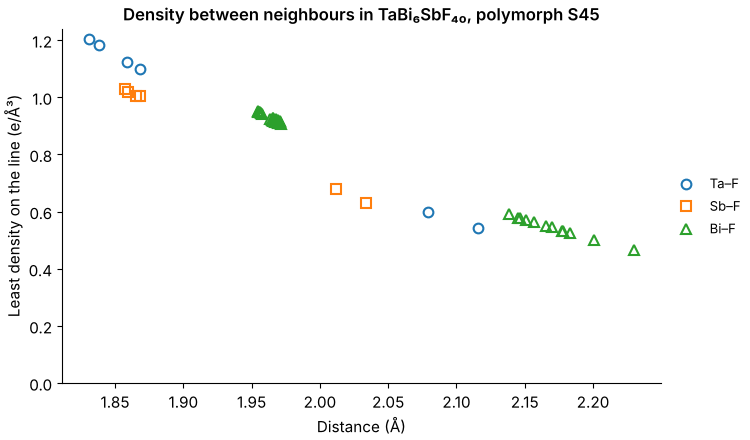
The least electron density on the straight line between each pair of neighbours, against their distance.

This is the density in e/Å³ along the densest contact of each pair of elements, against the share of the way from the first atom to the second.

| Share | Ta–F, 1.83 Å | Sb–F, 1.86 Å | Bi–F, 1.95 Å |
| --- | --- | --- | --- |
| 0.15 | 128 | 42.6 | 81.5 |
| 0.20 | 39.5 | 27.4 | 28.5 |
| 0.25 | 15.5 | 16.3 | 15.6 |
| 0.30 | 7.99 | 8.17 | 8.23 |
| 0.35 | 4.52 | 3.94 | 4.21 |
| 0.40 | 2.65 | 2.05 | 2.25 |
| 0.45 | 1.68 | 1.28 | 1.37 |
| 0.50 | 1.27 | 1.04 | 1.01 |
| 0.55 | 1.22 | 1.08 | 0.958 |
| 0.60 | 1.48 | 1.35 | 1.12 |
| 0.65 | 2.05 | 1.88 | 1.53 |
| 0.70 | 3.03 | 2.77 | 2.29 |
| 0.75 | 4.64 | 4.2 | 3.58 |
| 0.80 | 7.08 | 6.39 | 5.65 |
| 0.85 | 10.3 | 9.3 | 8.51 |

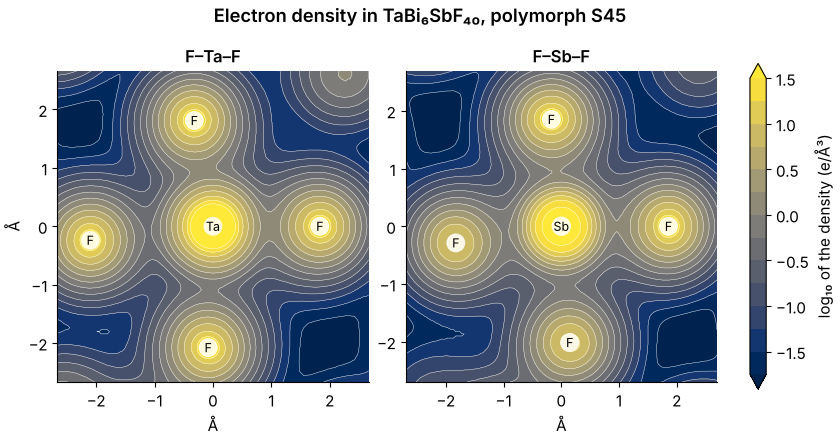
The density of all electrons in planes through F–Ta–F and F–Sb–F, with contours a quarter of a decade apart. Atoms within 0.35 Å of a plane are labelled.

The electron localisation function, ELF, is near 1 where electrons pair, 0.5 in a uniform gas, and near 0 between closed shells. It was found from the smooth valence orbitals on a grid of 48×48×80 points, so it is only qualitative near a nucleus, and means nothing inside the cores. These are its values along the same lines.

| Share | Ta–F | Sb–F | Bi–F |
| --- | --- | --- | --- |
| 0.25 | 0.85 | 0.03 | 0.23 |
| 0.30 | 0.82 | 0.09 | 0.18 |
| 0.35 | 0.74 | 0.17 | 0.23 |
| 0.40 | 0.55 | 0.24 | 0.30 |
| 0.45 | 0.33 | 0.29 | 0.32 |
| 0.50 | 0.23 | 0.34 | 0.31 |
| 0.55 | 0.31 | 0.46 | 0.34 |
| 0.60 | 0.53 | 0.62 | 0.48 |
| 0.65 | 0.72 | 0.73 | 0.65 |
| 0.70 | 0.79 | 0.77 | 0.73 |
| 0.75 | 0.78 | 0.75 | 0.73 |

| Pair | Mean ELF where the density is least |
| --- | --- |
| Ta–F | 0.22 |
| Sb–F | 0.33 |
| Bi–F | 0.27 |

Its maxima above 0.6 that lie over 0.45 Å from every nucleus mark bonding pairs, lone pairs, or the closed outer shell of an anion or a cation. One this close to a heavy atom can lie inside its core. In a void with almost no density the function is unreliable. Those over 0.5 Å beyond the nearest atom's covalent radius aren't listed. This is the highest beside each site.

| Nearest site | ELF | Fractional position | Distance (Å) | Next nearest | Its distance (Å) |
| --- | --- | --- | --- | --- | --- |
| Ta | 0.87 | 0.125 0.708 0.038 | 0.48 | F12 | 1.66 |
| F21 | 0.87 | 0.438 0.167 0.488 | 0.54 | Bi6 | 2.10 |
| F10 | 0.86 | 0.667 0.458 0.512 | 0.54 | Bi6 | 2.34 |
| F30 | 0.86 | 0.167 0.958 0.512 | 0.56 | Sb | 2.28 |
| F23 | 0.86 | 0.292 0.083 0.938 | 0.55 | Bi2 | 2.14 |
| F1 | 0.86 | 0.979 0.542 0.475 | 0.53 | Bi3 | 2.16 |
| F25 | 0.86 | 0.583 0.833 0.400 | 0.55 | Bi1 | 2.18 |
| F34 | 0.86 | 0.438 0.354 0.300 | 0.54 | Bi1 | 2.17 |
| F17 | 0.86 | 0.271 0.583 0.388 | 0.56 | Bi3 | 2.35 |
| F3 | 0.86 | 0.750 0.688 0.938 | 0.54 | Bi5 | 2.13 |
| F27 | 0.86 | 0.667 0.917 0.000 | 0.57 | Bi4 | 2.15 |
| F18 | 0.86 | 0.354 0.438 0.800 | 0.55 | Bi5 | 2.17 |
| F32 | 0.86 | 0.562 0.292 0.900 | 0.54 | Bi5 | 2.31 |
| F37 | 0.86 | 0.792 0.062 0.400 | 0.54 | Sb | 2.25 |
| F13 | 0.86 | 0.958 0.167 0.012 | 0.52 | Bi2 | 2.33 |
| F16 | 0.86 | 0.750 0.438 0.062 | 0.55 | Bi4 | 2.17 |
| F38 | 0.86 | 0.854 0.938 0.812 | 0.57 | Bi2 | 2.14 |
| F19 | 0.86 | 0.958 0.708 0.700 | 0.57 | Bi3 | 2.16 |
| F31 | 0.86 | 0.708 0.083 0.238 | 0.55 | Bi4 | 2.15 |
| F20 | 0.86 | 0.917 0.188 0.638 | 0.54 | Bi6 | 2.13 |
| F40 | 0.86 | 0.438 0.708 0.562 | 0.54 | Bi3 | 2.07 |
| F35 | 0.86 | 0.688 0.854 0.600 | 0.55 | Bi6 | 2.14 |
| F29 | 0.86 | 0.354 0.188 0.112 | 0.54 | Bi4 | 2.14 |
| F24 | 0.86 | 0.542 0.896 0.812 | 0.54 | Bi5 | 2.19 |
| F39 | 0.86 | 0.479 0.167 0.712 | 0.53 | Bi6 | 2.11 |
| F22 | 0.86 | 0.562 0.771 0.188 | 0.54 | Bi1 | 2.20 |
| F4 | 0.86 | 0.042 0.396 0.812 | 0.53 | Bi2 | 2.20 |
| F8 | 0.86 | 0.771 0.562 0.700 | 0.56 | Bi5 | 2.11 |
| F15 | 0.86 | 0.188 0.354 0.600 | 0.53 | Bi3 | 2.12 |
| F6 | 0.86 | 0.854 0.458 0.262 | 0.55 | Bi1 | 2.14 |
| F28 | 0.86 | 0.271 0.062 0.700 | 0.54 | Bi2 | 2.10 |
| F5 | 0.86 | 0.083 0.312 0.412 | 0.54 | Sb | 2.11 |
| F33 | 0.86 | 0.458 0.667 0.012 | 0.57 | Ta | 2.32 |
| F12 | 0.86 | 0.104 0.771 0.888 | 0.55 | Ta | 2.31 |
| F14 | 0.86 | 0.938 0.854 0.312 | 0.56 | Sb | 2.09 |
| F2 | 0.86 | 0.042 0.271 0.212 | 0.57 | Sb | 2.10 |
| F7 | 0.86 | 0.125 0.438 0.962 | 0.52 | Ta | 2.32 |
| F26 | 0.86 | 0.333 0.938 0.275 | 0.56 | Sb | 2.07 |
| F36 | 0.86 | 0.250 0.958 0.075 | 0.53 | Ta | 2.32 |
| F11 | 0.86 | 0.208 0.479 0.225 | 0.54 | Ta | 2.32 |
| F9 | 0.86 | 0.833 0.750 0.100 | 0.54 | Ta | 2.33 |

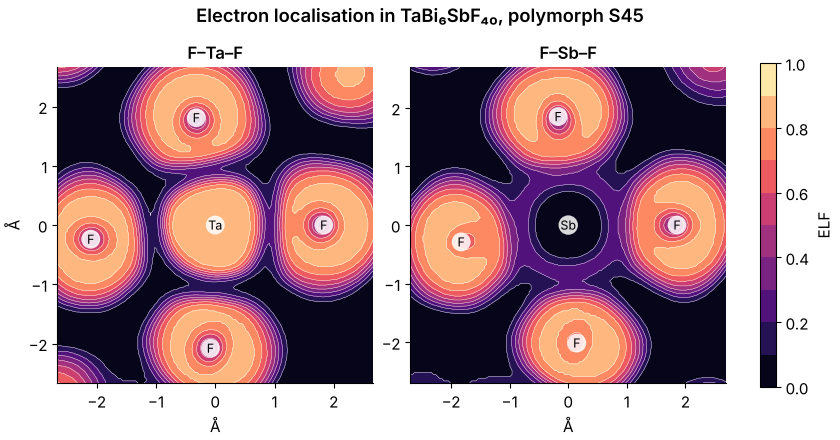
The electron localisation function of the valence electrons in planes through F–Ta–F and F–Sb–F. Atoms within 0.35 Å of a plane are labelled, and values inside their cores mean nothing. Any specks or ragged edges where the density is low are numerical noise.

VASP averages an electron's electrostatic energy in the smooth density over a small sphere round each nucleus. Between atoms of one element, a lower energy tends to bind the core electrons more tightly. It isn't a core level, which also feels exchange and correlation, and the true shape of the atom's own shells inside its sphere. So calculated core levels can split by more or less. These are VASP's values in eV, with the atoms in order of atomic number.

```
 average (electrostatic) potential at core
       1-121.5969       2-121.1780       3-121.4381       4-121.2008       5-121.2223
       6-121.3045       7-121.1616       8-121.2672       9-121.7863      10-122.3757
      11-121.8387      12-122.1354      13-122.2469      14-121.3000      15-121.3578
      16-121.4838      17-122.3723      18-121.4566      19-121.4082      20-121.6147
      21-121.5658      22-121.3565      23-121.4062      24-121.2584      25-121.5151
      26-121.1746      27-121.4220      28-121.2490      29-121.2381      30-122.5180
      31-121.2827      32-122.2921      33-122.1841      34-121.5427      35-121.3735
      36-121.1462      37-122.4623      38-121.4396      39-121.4028      40-121.6170
      41 -92.7590      42-101.1862      43 -66.8260      44 -66.7148      45 -66.9024
      46 -66.7486      47 -66.7467      48 -66.8927
```

| Site | Energy at the core (eV) | Below the element's mean (eV) | Madelung potential of the Bader charges (V) | Of the nominal charges (V) |
| --- | --- | --- | --- | --- |
| Ta | -101.186 | 0.00 | -28.58 | -45.10 |
| Bi1 | -66.826 | +0.02 | -25.54 | -42.98 |
| Bi2 | -66.715 | -0.09 | -25.73 | -42.96 |
| Bi3 | -66.902 | +0.10 | -25.45 | -42.83 |
| Bi4 | -66.749 | -0.06 | -25.65 | -42.96 |
| Bi5 | -66.747 | -0.06 | -25.72 | -42.97 |
| Bi6 | -66.893 | +0.09 | -25.45 | -42.90 |
| Sb | -92.759 | 0.00 | -29.95 | -45.20 |
| F1 | -121.597 | +0.02 | +6.19 | +11.14 |
| F2 | -121.178 | -0.40 | +8.40 | +12.07 |
| F3 | -121.438 | -0.14 | +6.11 | +10.98 |
| F4 | -121.201 | -0.38 | +6.83 | +11.66 |
| F5 | -121.222 | -0.36 | +8.15 | +11.83 |
| F6 | -121.305 | -0.28 | +6.74 | +11.37 |
| F7 | -121.162 | -0.42 | +7.61 | +11.95 |
| F8 | -121.267 | -0.31 | +6.69 | +11.39 |
| F9 | -121.786 | +0.21 | +8.27 | +12.96 |
| F10 | -122.376 | +0.80 | +10.10 | +16.39 |
| F11 | -121.839 | +0.26 | +7.94 | +12.51 |
| F12 | -122.135 | +0.56 | +10.65 | +16.54 |
| F13 | -122.247 | +0.67 | +9.98 | +16.39 |
| F14 | -121.300 | -0.28 | +9.09 | +13.15 |
| F15 | -121.358 | -0.22 | +6.94 | +11.81 |
| F16 | -121.484 | -0.10 | +7.24 | +12.55 |
| F17 | -122.372 | +0.79 | +10.08 | +16.42 |
| F18 | -121.457 | -0.12 | +7.13 | +12.44 |
| F19 | -121.408 | -0.17 | +6.58 | +11.41 |
| F20 | -121.615 | +0.03 | +7.21 | +12.58 |
| F21 | -121.566 | -0.01 | +6.10 | +10.97 |
| F22 | -121.356 | -0.22 | +6.68 | +11.43 |
| F23 | -121.406 | -0.17 | +6.07 | +11.05 |
| F24 | -121.258 | -0.32 | +6.91 | +11.72 |
| F25 | -121.515 | -0.06 | +6.16 | +10.99 |
| F26 | -121.175 | -0.41 | +8.71 | +12.47 |
| F27 | -121.422 | -0.16 | +6.12 | +11.03 |
| F28 | -121.249 | -0.33 | +6.66 | +11.37 |
| F29 | -121.238 | -0.34 | +6.69 | +11.45 |
| F30 | -122.518 | +0.94 | +11.30 | +16.97 |
| F31 | -121.283 | -0.30 | +6.60 | +11.34 |
| F32 | -122.292 | +0.71 | +10.03 | +16.42 |
| F33 | -122.184 | +0.60 | +10.82 | +16.72 |
| F34 | -121.543 | -0.04 | +7.17 | +12.45 |
| F35 | -121.374 | -0.21 | +6.92 | +11.69 |
| F36 | -121.146 | -0.43 | +8.41 | +13.06 |
| F37 | -122.462 | +0.88 | +11.26 | +16.83 |
| F38 | -121.440 | -0.14 | +7.21 | +12.51 |
| F39 | -121.403 | -0.18 | +6.63 | +11.46 |
| F40 | -121.617 | +0.04 | +7.18 | +12.51 |

The Madelung potentials are Ewald sums over point charges at the other nuclei. A higher one binds electrons more tightly, but it leaves out the atom's own charge and the shapes of its neighbours, so it need not follow small shifts. Their energy, E = ½ Σ qV, is -8.73 eV per atom with the Bader charges and -23.45 with the nominal ones.

## Thermal expansion and heat capacity of polymorph S45

The phonons here are calculated in the learned interatomic potential that was used for the structure search.

A harmonic crystal doesn't expand. A real one does because its frequencies change with strain, so that straining it can lower the phonons' free energy at the cost of some elastic energy. Two routes are taken. The first expands to first order about the static structure, which gives every direction. The second finds the least of the free energy over several volumes, which also gives the bulk modulus against temperature, but it keeps the static shape of the cell at each volume. Neither includes the change of frequency that the phonons' own amplitudes bring.

### Polymorph S45

The structure (P1, 48 atoms) was taken from DFT and relaxed again in the learned potential, since phonons need a structure at rest in the forces that are used. Its volume went from 13.748 to 14.184 Å³ per atom, a change of 3.2%, and the furthest that an atom moved within the cell was 0.099 Å. The conventional cell is then a = 7.482, b = 7.488 and c = 12.391 Å, with α = 82.8°, β = 82.7° and γ = 84.5°.

The force constants come from moving each of the 48 atoms of the primitive cell by ±0.02 Å along three axes, in a supercell of 3120 atoms whose shortest repeat is 37.4 Å. On a mesh of 8×8×6 wave vectors, which avoids Γ, the frequencies reach 22.87 THz and average 8.60 THz. As interpolated, the lowest is imaginary, at 0.53i THz, and the 0.03% of the modes that are imaginary or under 0.1 THz are left out of every sum.

The softest interpolated modes were calculated again in supercells that hold their wave vectors, which are given in the conventional cell's reciprocal axes.

| q | Atoms in the supercell | Lowest mode as interpolated (THz) | Calculated directly (THz) |
| --- | --- | --- | --- |
| (−1/5, −1/10, −1/10) | 480 | 0.57i | 0.38 |
| (1/8, 1/8, 1/4) | 384 | 0.53i | 0.33 |

The mesh's modes are spread as follows, per atom of the crystal. Each mode is divided among the elements by their shares of its kinetic energy.

| Frequency (THz) | All | F | Sb | Ta | Bi |
| --- | --- | --- | --- | --- | --- |
| 0.00 to 0.76 | 0.0247 | 0.0081 | 0.0012 | 0.0020 | 0.0135 |
| 0.76 to 1.52 | 0.2309 | 0.0753 | 0.0109 | 0.0186 | 0.1261 |
| 1.52 to 2.29 | 0.0927 | 0.0397 | 0.0072 | 0.0060 | 0.0398 |
| 2.29 to 3.05 | 0.2467 | 0.1819 | 0.0057 | 0.0075 | 0.0516 |
| 3.05 to 3.81 | 0.2470 | 0.2123 | 0.0044 | 0.0045 | 0.0257 |
| 3.81 to 4.57 | 0.1933 | 0.1716 | 0.0037 | 0.0032 | 0.0148 |
| 4.57 to 5.34 | 0.2134 | 0.1962 | 0.0013 | 0.0033 | 0.0127 |
| 5.34 to 6.10 | 0.2182 | 0.2017 | 0.0012 | 0.0021 | 0.0132 |
| 6.10 to 6.86 | 0.2129 | 0.1976 | 0.0017 | 0.0013 | 0.0123 |
| 6.86 to 7.62 | 0.1585 | 0.1434 | 0.0009 | 0.0039 | 0.0103 |
| 7.62 to 8.39 | 0.0983 | 0.0868 | 0.0045 | 0.0013 | 0.0057 |
| 8.39 to 9.15 | 0.1174 | 0.1075 | 0.0057 | 0.0002 | 0.0040 |
| 9.15 to 9.91 | 0.0909 | 0.0861 | 0.0013 | 0.0006 | 0.0029 |
| 9.91 to 10.67 | 0.0208 | 0.0191 | 0.0013 | 0.0000 | 0.0004 |
| 12.20 to 12.96 | 0.0417 | 0.0414 | 0.0000 | 0.0000 | 0.0003 |
| 12.96 to 13.72 | 0.0404 | 0.0398 | 0.0001 | 0.0001 | 0.0004 |
| 13.72 to 14.49 | 0.0430 | 0.0421 | 0.0001 | 0.0001 | 0.0007 |
| 14.49 to 15.25 | 0.0355 | 0.0345 | 0.0004 | 0.0002 | 0.0003 |
| 15.25 to 16.01 | 0.0062 | 0.0060 | 0.0001 | 0.0000 | 0.0001 |
| 17.54 to 18.30 | 0.0625 | 0.0608 | 0.0000 | 0.0000 | 0.0017 |
| 18.30 to 19.06 | 0.2664 | 0.2510 | 0.0000 | 0.0001 | 0.0153 |
| 19.06 to 19.82 | 0.1543 | 0.1345 | 0.0001 | 0.0003 | 0.0194 |
| 19.82 to 20.59 | 0.0452 | 0.0408 | 0.0006 | 0.0011 | 0.0028 |
| 20.59 to 21.35 | 0.0552 | 0.0494 | 0.0024 | 0.0031 | 0.0004 |
| 21.35 to 22.11 | 0.0413 | 0.0358 | 0.0032 | 0.0022 | 0.0001 |
| 22.11 to 22.87 | 0.0417 | 0.0364 | 0.0044 | 0.0008 | 0.0001 |

#### Heat capacity and entropy

With x = hν/kT, a mode adds k·x²eˣ/(eˣ − 1)² to the heat capacity, k[x/(eˣ − 1) − ln(1 − e⁻ˣ)] to the entropy, and hν/2 + kT ln(1 − e⁻ˣ) to the free energy. These are averaged over the mesh, and given per atom. The mean square frequency is 116.99 THz², which corresponds to a Debye temperature of (h/k)·√(5⟨ν²⟩/3) = 670 K.

| T (K) | Free energy (meV) | Energy (meV) | Entropy (k) | Cv (k) | Cv (J/(g K)) |
| --- | --- | --- | --- | --- | --- |
| 0 | 53.35 | 53.35 | 0.0000 | 0.0000 | 0.0000 |
| 30 | 53.19 | 53.70 | 0.1976 | 0.3599 | 0.0620 |
| 40 | 52.96 | 54.08 | 0.3254 | 0.5383 | 0.0927 |
| 50 | 52.62 | 54.63 | 0.4648 | 0.7163 | 0.1234 |
| 75 | 51.23 | 56.61 | 0.8331 | 1.1120 | 0.1916 |
| 100 | 49.04 | 59.35 | 1.1965 | 1.4144 | 0.2437 |
| 125 | 46.09 | 62.65 | 1.5379 | 1.6444 | 0.2833 |
| 150 | 42.43 | 66.40 | 1.8545 | 1.8280 | 0.3149 |
| 200 | 33.19 | 74.92 | 2.4213 | 2.1103 | 0.3636 |
| 250 | 21.67 | 84.48 | 2.9153 | 2.3150 | 0.3988 |
| 300 | 8.15 | 94.79 | 3.3513 | 2.4644 | 0.4246 |
| 350 | −7.14 | 105.65 | 3.7399 | 2.5740 | 0.4434 |
| 400 | −24.02 | 116.93 | 4.0892 | 2.6552 | 0.4574 |
| 450 | −42.33 | 128.51 | 4.4056 | 2.7165 | 0.4680 |
| 500 | −61.95 | 140.32 | 4.6943 | 2.7634 | 0.4761 |
| 600 | −104.66 | 164.43 | 5.2044 | 2.8288 | 0.4874 |
| 700 | −151.44 | 189.00 | 5.6439 | 2.8709 | 0.4946 |
| 800 | −201.77 | 213.87 | 6.0292 | 2.8993 | 0.4995 |
| 900 | −255.23 | 238.95 | 6.3719 | 2.9194 | 0.5030 |
| 1000 | −311.49 | 264.17 | 6.6803 | 2.9340 | 0.5055 |

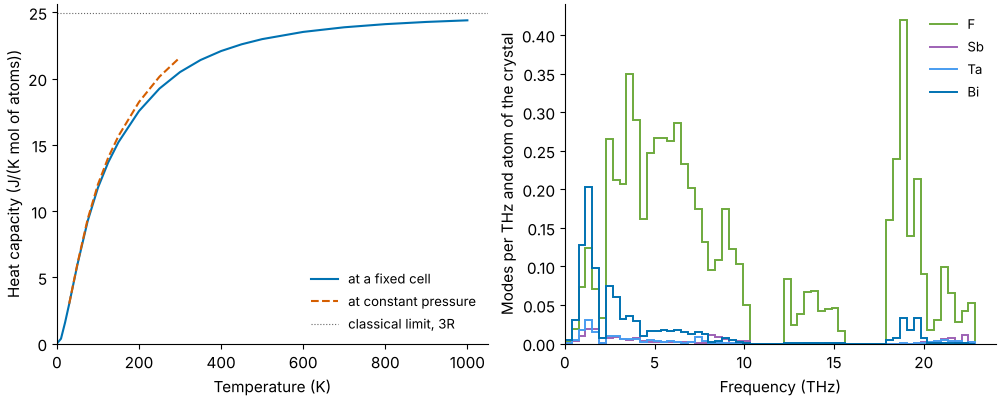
The lattice's heat capacity in S45 (left), and the density of the phonons from which it comes, divided among the elements by their shares of each mode's kinetic energy (right). The curve at constant pressure ends before the strain from warming passes 1.7% in the mean or 3% in one direction.

#### Stiffness

The cell was strained by ±0.6% in each of the six Voigt directions, with shears as engineering strains, and its atoms were relaxed each time. x, y and z are the Cartesian axes in which the conventional cell's unit vectors are a = (1.000, 0.000, 0.000), b = (0.096, 0.995, 0.000), c = (0.128, 0.114, 0.985). Stresses are in GPa, and positive in tension.

| Strain | xx | yy | zz | yz | xz | xy | Energy (meV/atom) | Largest shift (Å) |
| --- | --- | --- | --- | --- | --- | --- | --- | --- |
| +xx | 0.148 | 0.033 | 0.050 | 0.002 | −0.009 | −0.014 | 0.040 | 0.021 |
| −xx | −0.161 | −0.037 | −0.055 | −0.001 | 0.010 | 0.014 | 0.042 | 0.021 |
| +yy | 0.033 | 0.155 | 0.051 | −0.012 | 0.000 | −0.019 | 0.042 | 0.024 |
| −yy | −0.037 | −0.168 | −0.057 | 0.013 | 0.000 | 0.019 | 0.044 | 0.024 |
| +zz | 0.050 | 0.051 | 0.149 | −0.002 | −0.007 | −0.001 | 0.040 | 0.018 |
| −zz | −0.055 | −0.056 | −0.162 | 0.001 | 0.007 | 0.001 | 0.042 | 0.017 |
| +yz | 0.001 | −0.015 | −0.003 | 0.088 | −0.017 | −0.006 | 0.023 | 0.011 |
| −yz | −0.002 | 0.011 | 0.000 | −0.088 | 0.017 | 0.006 | 0.023 | 0.011 |
| +xz | −0.012 | −0.001 | −0.009 | −0.017 | 0.087 | −0.005 | 0.022 | 0.009 |
| −xz | 0.007 | −0.001 | 0.005 | 0.017 | −0.087 | 0.005 | 0.023 | 0.009 |
| +xy | −0.016 | −0.021 | −0.002 | −0.006 | −0.005 | 0.071 | 0.018 | 0.009 |
| −xy | 0.013 | 0.017 | 0.000 | 0.006 | 0.005 | −0.071 | 0.019 | 0.009 |

Each column of the stiffness is the difference between two such stresses over 0.012. So C₁₁ = (0.148 − (−0.161))/0.012 = 25.7 GPa. Making the matrix symmetric and giving it the relaxed structure's symmetry changes no entry by more than 0.1 GPa.

| C (GPa) | xx | yy | zz | yz | xz | xy |
| --- | --- | --- | --- | --- | --- | --- |
| xx | 25.7 | 5.8 | 8.8 | 0.3 | −1.6 | −2.4 |
| yy | 5.8 | 26.9 | 8.9 | −2.2 | 0.0 | −3.2 |
| zz | 8.8 | 8.9 | 25.9 | −0.3 | −1.2 | −0.2 |
| yz | 0.3 | −2.2 | −0.3 | 14.7 | −2.9 | −1.0 |
| xz | −1.6 | 0.0 | −1.2 | −2.9 | 14.4 | −0.8 |
| xy | −2.4 | −3.2 | −0.2 | −1.0 | −0.8 | 11.9 |

Its least eigenvalue is 9.5 GPa, so it resists every strain. Its inverse is the compliance S, and one over the sum of S's upper left nine entries is the static bulk modulus under even pressure, 13.4 GPa.

#### Grüneisen parameters

The force constants were calculated again in each of the twelve strained cells. A mode with eigenvector e and angular frequency ω then has γᵢ = −⟨e|∂D/∂εᵢ|e⟩/(2ω²) = −∂ln ω/∂εᵢ, where D is the dynamical matrix, and its volume parameter is the mean of γ along x, y and z. The optical modes at Γ are these. Modes within 0.005 THz share their mean. No separate long-range electric term is added to the phonons, so the splitting of longitudinal from transverse optical modes is missing at Γ and rough near it.

| Mode | THz | Mostly | γ xx | γ yy | γ zz | γ volume |
| --- | --- | --- | --- | --- | --- | --- |
| 4 | 0.97 | Bi 57% | 2.91 | 3.49 | 3.66 | 3.35 |
| 5 | 1.09 | Bi 57% | 2.01 | 1.84 | 4.30 | 2.72 |
| 6 | 1.20 | Bi 48% | 3.20 | 3.08 | 3.76 | 3.35 |
| 7 | 1.23 | Bi 56% | 2.72 | 2.29 | 7.60 | 4.21 |
| 8 | 1.32 | Bi 50% | 3.97 | 3.41 | 2.66 | 3.34 |
| 9 | 1.34 | Bi 54% | 3.68 | 3.31 | 2.84 | 3.28 |
| 10 | 1.44 | Bi 65% | 3.45 | 3.26 | 2.37 | 3.03 |
| 11 | 1.47 | Bi 37% | 3.43 | 3.26 | 2.52 | 3.07 |
| 12 | 1.61 | Bi 56% | 3.83 | 2.10 | 0.92 | 2.28 |
| 13 | 1.62 | Bi 54% | 2.55 | 2.20 | 1.62 | 2.12 |
| 14 | 1.65 | Bi 47% | 2.14 | 3.51 | 1.32 | 2.32 |
| 15 | 1.68 | Bi 59% | 2.13 | 2.66 | 1.88 | 2.22 |
| 16 | 1.86 | Bi 46% | 1.74 | 1.33 | 3.27 | 2.12 |
| 17 | 2.24 | F 76% | 2.56 | 1.12 | 1.79 | 1.82 |
| 18 | 2.28 | F 82% | 1.18 | 2.86 | 1.95 | 1.99 |
| 19 | 2.33 | F 57% | 1.03 | 1.05 | 1.35 | 1.14 |
| 20 | 2.38 | F 94% | 2.79 | 2.60 | 2.70 | 2.70 |
| 21 | 2.47 | F 68% | 1.83 | 1.71 | 1.76 | 1.77 |
| 22 | 2.48 | F 73% | 1.81 | 1.85 | 2.13 | 1.93 |
| 23 | 2.56 | F 76% | 1.61 | 1.72 | 1.73 | 1.69 |
| 24 | 2.66 | F 57% | 1.13 | 1.10 | 2.15 | 1.46 |
| 25 | 2.70 | F 92% | 1.98 | 1.76 | 2.67 | 2.14 |
| 26 | 2.94 | F 66% | 1.63 | 1.60 | 0.79 | 1.34 |
| 27 | 2.99 | F 82% | 1.40 | 1.54 | 1.50 | 1.48 |
| 28 | 3.02 | F 83% | 1.07 | 1.60 | 1.90 | 1.52 |
| 29 | 3.08 | F 62% | 1.54 | 1.62 | 1.74 | 1.64 |
| 30 | 3.18 | F 70% | 1.46 | 1.18 | 1.34 | 1.33 |
| 31 | 3.22 | F 73% | 1.62 | 1.16 | 1.35 | 1.38 |
| 32 | 3.30 | F 87% | 1.55 | 1.49 | 1.25 | 1.43 |
| 33 | 3.37 | F 84% | 1.30 | 1.21 | 1.59 | 1.37 |
| 34 | 3.39 | F 91% | 0.97 | 1.57 | 1.36 | 1.30 |
| 35 | 3.47 | F 80% | 1.03 | 1.07 | 1.54 | 1.21 |
| 36 | 3.54 | F 94% | 1.12 | 1.24 | 1.37 | 1.24 |
| 37 | 3.59 | F 89% | 1.23 | 1.18 | 1.33 | 1.25 |
| 38 | 3.73 | F 83% | 1.24 | 1.50 | 1.52 | 1.42 |
| 39 | 3.77 | F 87% | 1.40 | 1.28 | 1.42 | 1.36 |
| 40 | 3.80 | F 91% | 1.31 | 1.37 | 1.34 | 1.34 |
| 41 | 3.86 | F 88% | 1.40 | 1.28 | 1.24 | 1.31 |
| 42 | 3.92 | F 87% | 1.25 | 0.73 | 1.56 | 1.18 |
| 43 | 3.98 | F 88% | 1.80 | 1.29 | 1.81 | 1.63 |
| 44 | 4.04 | F 93% | 1.63 | 1.51 | 1.56 | 1.57 |
| 45 | 4.11 | F 85% | 0.65 | 0.99 | 1.28 | 0.97 |
| 46 | 4.13 | F 94% | 1.03 | 1.54 | 1.53 | 1.36 |
| 47 | 4.17 | F 90% | 1.30 | 1.21 | 0.72 | 1.08 |
| 48 | 4.28 | F 92% | 0.91 | 1.16 | 0.61 | 0.90 |
| 49 | 4.32 | F 93% | 0.74 | 1.01 | 0.65 | 0.80 |
| 50 | 4.54 | F 92% | 0.40 | 0.45 | 0.41 | 0.42 |
| 51 | 4.55 | F 86% | 0.55 | 0.72 | 0.61 | 0.63 |
| 52 | 4.65 | F 89% | 0.73 | 0.57 | 0.52 | 0.61 |
| 53 | 4.72 | F 89% | 0.36 | 0.26 | 0.13 | 0.25 |
| 54 | 4.80 | F 94% | 0.87 | 1.10 | 0.69 | 0.89 |
| 55 | 4.85 | F 90% | 0.53 | 0.60 | 1.05 | 0.73 |
| 56 | 4.89 | F 91% | 0.89 | 0.57 | 0.47 | 0.64 |
| 57 | 5.01 | F 93% | 0.36 | 0.53 | 0.75 | 0.55 |
| 58 | 5.05 | F 93% | 0.31 | 0.50 | 0.60 | 0.47 |
| 59 | 5.20 | F 94% | 0.55 | 0.68 | 0.69 | 0.64 |
| 60 | 5.25 | F 92% | 0.59 | 0.54 | 0.67 | 0.60 |
| 61 | 5.31 | F 91% | 0.22 | 0.52 | 0.35 | 0.36 |
| 62 | 5.43 | F 91% | 0.44 | 0.30 | 0.45 | 0.39 |
| 63 | 5.55 | F 92% | 0.45 | 0.62 | 0.73 | 0.60 |
| 64 | 5.60 | F 92% | 0.61 | 0.32 | 0.48 | 0.47 |
| 65 | 5.69 | F 94% | 0.52 | 0.43 | 0.37 | 0.44 |
| 66 | 5.73 | F 93% | 0.46 | 0.34 | 0.32 | 0.37 |
| 67 | 5.82 | F 94% | 0.48 | 0.42 | 0.26 | 0.39 |
| 68 | 5.86 | F 97% | 0.61 | 0.79 | 0.51 | 0.64 |
| 69 | 5.98 | F 93% | 0.62 | 0.51 | 0.13 | 0.42 |
| 70 | 5.99 | F 94% | 0.49 | 0.40 | 0.58 | 0.49 |
| 71 | 6.04 | F 95% | 0.36 | 0.60 | 0.36 | 0.44 |
| 72 | 6.09 | F 93% | 0.30 | 0.52 | 0.25 | 0.36 |
| 73 | 6.15 | F 85% | 0.21 | 0.32 | 0.46 | 0.33 |
| 74 | 6.30 | F 95% | 0.22 | 0.40 | 0.54 | 0.39 |
| 75 | 6.35 | F 94% | 0.57 | 0.64 | 0.47 | 0.56 |
| 76 | 6.41 | F 96% | 0.44 | 0.54 | 0.40 | 0.46 |
| 77 | 6.45 | F 93% | 0.19 | 0.36 | 0.49 | 0.34 |
| 78 | 6.58 | F 88% | 0.41 | 0.37 | 0.46 | 0.41 |
| 79 | 6.67 | F 93% | 0.46 | 0.66 | 0.66 | 0.59 |
| 80 | 6.75 | F 92% | 0.53 | 0.63 | 0.47 | 0.54 |
| 81 | 6.81 | F 91% | 0.46 | 0.33 | 0.55 | 0.44 |
| 82 | 6.91 | F 92% | 0.61 | 0.43 | 0.51 | 0.52 |
| 83 | 7.05 | F 95% | 0.49 | 0.62 | 0.76 | 0.63 |
| 84 | 7.12 | F 94% | 0.59 | 0.56 | 0.56 | 0.57 |
| 85 | 7.22 | F 95% | 0.36 | 0.45 | 0.48 | 0.43 |
| 86 | 7.31 | F 91% | 0.43 | 0.26 | 0.17 | 0.29 |
| 87 | 7.37 | F 90% | 0.52 | 0.25 | 0.99 | 0.59 |
| 88 | 7.47 | F 80% | 0.35 | 0.43 | 0.53 | 0.44 |
| 89 | 7.60 | F 88% | 0.28 | 0.37 | 0.42 | 0.35 |
| 90 | 7.76 | F 87% | 0.26 | 0.24 | 0.68 | 0.40 |
| 91 | 7.83 | F 89% | 0.25 | 0.36 | 0.80 | 0.47 |
| 92 | 8.24 | F 90% | 0.23 | 0.32 | 0.24 | 0.27 |
| 93 | 8.34 | F 84% | 0.24 | 0.29 | 0.38 | 0.30 |
| 94 | 8.44 | F 95% | 0.31 | 0.46 | 0.37 | 0.38 |
| 95 | 8.52 | F 83% | 0.28 | 0.19 | 0.31 | 0.26 |
| 96 | 8.80 | F 88% | 0.18 | 0.28 | 0.51 | 0.33 |
| 97 | 8.84 | F 96% | 0.37 | 0.42 | 0.55 | 0.45 |
| 98 | 8.89 | F 95% | 0.32 | 0.48 | 0.55 | 0.45 |
| 99 | 9.13 | F 94% | 0.44 | 0.39 | 0.63 | 0.49 |
| 100 | 9.24 | F 95% | 0.43 | 0.45 | 0.65 | 0.51 |
| 101 | 9.49 | F 96% | 0.39 | 0.18 | 0.41 | 0.32 |
| 102 | 9.60 | F 93% | 0.33 | 0.28 | 0.48 | 0.36 |
| 103 | 9.79 | F 96% | 0.27 | 0.42 | 0.62 | 0.44 |
| 104 | 10.13 | F 92% | 0.30 | 0.41 | 0.44 | 0.38 |
| 105 | 12.26 | F 100% | 0.15 | 0.20 | 0.45 | 0.27 |
| 106 | 12.35 | F 99% | 0.12 | 0.20 | 0.44 | 0.25 |
| 107 | 13.45 | F 98% | 0.18 | 0.16 | 0.25 | 0.20 |
| 108 | 13.63 | F 99% | 0.04 | 0.25 | 0.29 | 0.19 |
| 109 | 13.74 | F 98% | 0.22 | 0.15 | 0.24 | 0.20 |
| 110 | 13.85 | F 98% | 0.11 | 0.15 | 0.25 | 0.17 |
| 111 | 14.58 | F 98% | 0.15 | 0.17 | 0.11 | 0.15 |
| 112 | 15.47 | F 97% | 0.17 | 0.18 | 0.13 | 0.16 |
| 113 | 18.11 | F 97% | 0.11 | 0.03 | 0.00 | 0.05 |
| 114 | 18.13 | F 98% | 0.05 | 0.07 | 0.02 | 0.05 |
| 115 | 18.27 | F 97% | 0.09 | 0.04 | 0.03 | 0.06 |
| 116 | 18.34 | F 98% | 0.03 | 0.08 | 0.08 | 0.06 |
| 117 | 18.38 | F 98% | 0.09 | 0.04 | 0.07 | 0.07 |
| 118 | 18.41 | F 98% | 0.13 | 0.01 | 0.07 | 0.07 |
| 119 | 18.64 | F 93% | 0.04 | 0.14 | 0.05 | 0.08 |
| 120 | 18.69 | F 95% | 0.07 | 0.15 | 0.03 | 0.09 |
| 121 | 18.72 | F 94% | 0.06 | 0.10 | 0.07 | 0.08 |
| 122 | 18.77 | F 94% | 0.05 | 0.13 | 0.04 | 0.07 |
| 123 | 18.79 | F 94% | 0.11 | 0.11 | 0.04 | 0.09 |
| 124 | 18.84 | F 94% | 0.07 | 0.15 | 0.02 | 0.08 |
| 125 | 18.87 | F 92% | 0.07 | 0.09 | 0.05 | 0.07 |
| 126 | 18.95 | F 91% | 0.14 | 0.08 | 0.08 | 0.10 |
| 127 | 18.99 | F 90% | 0.10 | 0.10 | 0.06 | 0.09 |
| 128 | 19.01 | F 90% | 0.08 | 0.12 | 0.04 | 0.08 |
| 129 | 19.07 | F 91% | 0.08 | 0.10 | 0.09 | 0.09 |
| 130 | 19.17 | F 90% | 0.04 | 0.13 | 0.04 | 0.07 |
| 131 | 19.45 | F 86% | 0.10 | 0.04 | 0.04 | 0.06 |
| 132 | 19.50 | F 86% | 0.07 | 0.08 | 0.05 | 0.07 |
| 133 | 19.59 | F 86% | 0.12 | 0.03 | 0.05 | 0.06 |
| 134 | 19.62 | F 86% | 0.07 | 0.08 | 0.06 | 0.07 |
| 135 | 19.66 | F 86% | 0.10 | 0.04 | 0.04 | 0.06 |
| 136 | 19.74 | F 86% | 0.11 | 0.04 | 0.05 | 0.07 |
| 137 | 20.02 | F 96% | 0.03 | 0.07 | 0.02 | 0.04 |
| 138 | 20.42 | F 86% | −0.03 | 0.00 | 0.02 | 0.00 |
| 139 | 21.01 | F 92% | 0.05 | 0.02 | 0.05 | 0.04 |
| 140 | 21.11 | F 89% | 0.10 | 0.01 | −0.01 | 0.03 |
| 141 | 21.36 | F 85% | 0.05 | 0.01 | 0.02 | 0.03 |
| 142 | 21.64 | F 90% | 0.06 | 0.05 | 0.02 | 0.04 |
| 143 | 22.12 | F 78% | 0.03 | 0.06 | 0.04 | 0.04 |
| 144 | 22.82 | F 97% | 0.05 | 0.04 | 0.01 | 0.03 |

Over the whole mesh, with the branches numbered by frequency at each wave vector:

| Branch | Range (THz) | Mean γ | Its standard deviation | Heat capacity at 300 K (k) | Mostly |
| --- | --- | --- | --- | --- | --- |
| 1 | 0.53i to 0.96 | 3.56 | 1.46 | 0.952 | Bi 54% |
| 2 | 0.10 to 1.01 | 3.17 | 1.19 | 0.999 | Bi 56% |
| 3 | 0.17 to 1.07 | 3.34 | 0.45 | 0.998 | Bi 56% |
| 4 | 0.72 to 1.11 | 3.16 | 0.34 | 0.998 | Bi 55% |
| 5 | 0.81 to 1.19 | 3.17 | 0.37 | 0.998 | Bi 57% |
| 6 | 0.98 to 1.23 | 3.25 | 0.39 | 0.997 | Bi 56% |
| 7 | 1.10 to 1.33 | 3.16 | 0.30 | 0.997 | Bi 54% |
| 8 | 1.15 to 1.37 | 3.06 | 0.30 | 0.997 | Bi 54% |
| 9 | 1.19 to 1.44 | 3.01 | 0.31 | 0.996 | Bi 54% |
| 10 | 1.24 to 1.48 | 2.89 | 0.35 | 0.996 | Bi 55% |
| 11 | 1.36 to 1.57 | 2.90 | 0.32 | 0.996 | Bi 53% |
| 12 | 1.39 to 1.61 | 2.85 | 0.34 | 0.995 | Bi 54% |
| 13 | 1.42 to 1.65 | 2.72 | 0.36 | 0.995 | Bi 51% |
| 14 | 1.47 to 1.71 | 2.39 | 0.35 | 0.995 | Bi 50% |
| 15 | 1.57 to 1.75 | 2.19 | 0.18 | 0.994 | Bi 53% |
| 16 | 1.62 to 1.85 | 2.23 | 0.17 | 0.994 | Bi 39% |
| 17 | 2.16 to 2.33 | 2.05 | 0.13 | 0.989 | F 79% |
| 18 | 2.27 to 2.40 | 2.03 | 0.25 | 0.988 | F 79% |
| 19 | 2.33 to 2.49 | 1.84 | 0.24 | 0.988 | F 72% |
| 20 | 2.38 to 2.58 | 1.89 | 0.28 | 0.987 | F 74% |
| 21 | 2.42 to 2.60 | 1.73 | 0.23 | 0.987 | F 70% |
| 22 | 2.48 to 2.63 | 1.76 | 0.21 | 0.986 | F 73% |
| 23 | 2.53 to 2.71 | 1.80 | 0.29 | 0.986 | F 75% |
| 24 | 2.55 to 2.78 | 1.72 | 0.26 | 0.985 | F 74% |
| 25 | 2.65 to 2.86 | 1.65 | 0.15 | 0.984 | F 71% |
| 26 | 2.80 to 2.97 | 1.50 | 0.13 | 0.983 | F 72% |
| 27 | 2.87 to 3.00 | 1.54 | 0.14 | 0.982 | F 74% |
| 28 | 2.92 to 3.05 | 1.59 | 0.15 | 0.981 | F 74% |
| 29 | 2.96 to 3.19 | 1.52 | 0.16 | 0.980 | F 74% |
| 30 | 2.98 to 3.23 | 1.56 | 0.18 | 0.980 | F 78% |
| 31 | 3.10 to 3.31 | 1.58 | 0.16 | 0.979 | F 81% |
| 32 | 3.19 to 3.37 | 1.54 | 0.15 | 0.977 | F 86% |
| 33 | 3.31 to 3.47 | 1.28 | 0.10 | 0.976 | F 89% |
| 34 | 3.36 to 3.53 | 1.31 | 0.08 | 0.975 | F 88% |
| 35 | 3.44 to 3.60 | 1.28 | 0.11 | 0.974 | F 87% |
| 36 | 3.50 to 3.63 | 1.32 | 0.12 | 0.973 | F 89% |
| 37 | 3.56 to 3.68 | 1.33 | 0.10 | 0.973 | F 89% |
| 38 | 3.60 to 3.73 | 1.34 | 0.11 | 0.972 | F 89% |
| 39 | 3.68 to 3.78 | 1.29 | 0.11 | 0.971 | F 87% |
| 40 | 3.72 to 3.84 | 1.30 | 0.08 | 0.970 | F 88% |
| 41 | 3.76 to 3.88 | 1.28 | 0.08 | 0.970 | F 88% |
| 42 | 3.81 to 3.93 | 1.30 | 0.11 | 0.969 | F 87% |
| 43 | 3.86 to 3.99 | 1.33 | 0.16 | 0.968 | F 87% |
| 44 | 3.95 to 4.05 | 1.23 | 0.14 | 0.967 | F 87% |
| 45 | 4.01 to 4.11 | 1.15 | 0.12 | 0.966 | F 88% |
| 46 | 4.08 to 4.19 | 1.07 | 0.08 | 0.964 | F 87% |
| 47 | 4.16 to 4.25 | 1.08 | 0.07 | 0.963 | F 88% |
| 48 | 4.20 to 4.33 | 1.01 | 0.10 | 0.962 | F 91% |
| 49 | 4.33 to 4.54 | 0.70 | 0.10 | 0.959 | F 94% |
| 50 | 4.46 to 4.62 | 0.64 | 0.11 | 0.957 | F 93% |
| 51 | 4.57 to 4.70 | 0.66 | 0.11 | 0.955 | F 92% |
| 52 | 4.63 to 4.76 | 0.62 | 0.09 | 0.954 | F 91% |
| 53 | 4.69 to 4.87 | 0.64 | 0.13 | 0.953 | F 90% |
| 54 | 4.77 to 4.96 | 0.59 | 0.10 | 0.951 | F 91% |
| 55 | 4.85 to 5.02 | 0.62 | 0.10 | 0.950 | F 92% |
| 56 | 4.89 to 5.08 | 0.62 | 0.08 | 0.948 | F 91% |
| 57 | 5.01 to 5.13 | 0.59 | 0.08 | 0.947 | F 92% |
| 58 | 5.05 to 5.21 | 0.59 | 0.09 | 0.945 | F 93% |
| 59 | 5.13 to 5.28 | 0.56 | 0.06 | 0.944 | F 93% |
| 60 | 5.22 to 5.39 | 0.50 | 0.08 | 0.942 | F 93% |
| 61 | 5.31 to 5.47 | 0.44 | 0.08 | 0.940 | F 92% |
| 62 | 5.42 to 5.55 | 0.46 | 0.08 | 0.938 | F 92% |
| 63 | 5.48 to 5.62 | 0.46 | 0.07 | 0.937 | F 93% |
| 64 | 5.56 to 5.70 | 0.45 | 0.06 | 0.936 | F 93% |
| 65 | 5.59 to 5.74 | 0.44 | 0.07 | 0.934 | F 93% |
| 66 | 5.64 to 5.81 | 0.39 | 0.08 | 0.933 | F 92% |
| 67 | 5.73 to 5.86 | 0.41 | 0.07 | 0.931 | F 93% |
| 68 | 5.80 to 5.97 | 0.44 | 0.06 | 0.930 | F 92% |
| 69 | 5.87 to 6.00 | 0.47 | 0.07 | 0.928 | F 93% |
| 70 | 5.95 to 6.06 | 0.48 | 0.07 | 0.926 | F 93% |
| 71 | 6.04 to 6.19 | 0.45 | 0.06 | 0.924 | F 93% |
| 72 | 6.10 to 6.25 | 0.48 | 0.06 | 0.922 | F 93% |
| 73 | 6.14 to 6.34 | 0.46 | 0.07 | 0.920 | F 93% |
| 74 | 6.27 to 6.38 | 0.46 | 0.06 | 0.919 | F 93% |
| 75 | 6.32 to 6.44 | 0.48 | 0.06 | 0.917 | F 93% |
| 76 | 6.36 to 6.50 | 0.49 | 0.09 | 0.916 | F 93% |
| 77 | 6.45 to 6.58 | 0.50 | 0.10 | 0.914 | F 93% |
| 78 | 6.51 to 6.68 | 0.53 | 0.10 | 0.912 | F 93% |
| 79 | 6.63 to 6.75 | 0.51 | 0.11 | 0.910 | F 92% |
| 80 | 6.72 to 6.83 | 0.49 | 0.09 | 0.907 | F 92% |
| 81 | 6.77 to 6.91 | 0.53 | 0.07 | 0.906 | F 93% |
| 82 | 6.83 to 7.03 | 0.45 | 0.06 | 0.903 | F 91% |
| 83 | 6.94 to 7.13 | 0.49 | 0.05 | 0.901 | F 93% |
| 84 | 7.07 to 7.18 | 0.48 | 0.04 | 0.899 | F 93% |
| 85 | 7.18 to 7.30 | 0.47 | 0.04 | 0.896 | F 94% |
| 86 | 7.24 to 7.37 | 0.52 | 0.08 | 0.893 | F 92% |
| 87 | 7.36 to 7.47 | 0.39 | 0.05 | 0.890 | F 90% |
| 88 | 7.47 to 7.60 | 0.41 | 0.03 | 0.887 | F 82% |
| 89 | 7.57 to 7.71 | 0.36 | 0.03 | 0.884 | F 86% |
| 90 | 7.70 to 7.79 | 0.45 | 0.02 | 0.881 | F 88% |
| 91 | 7.81 to 7.94 | 0.44 | 0.02 | 0.877 | F 92% |
| 92 | 8.24 to 8.29 | 0.26 | 0.01 | 0.866 | F 90% |
| 93 | 8.32 to 8.37 | 0.30 | 0.02 | 0.864 | F 85% |
| 94 | 8.43 to 8.52 | 0.38 | 0.02 | 0.860 | F 94% |
| 95 | 8.52 to 8.62 | 0.26 | 0.02 | 0.857 | F 86% |
| 96 | 8.75 to 8.82 | 0.33 | 0.01 | 0.851 | F 89% |
| 97 | 8.84 to 8.97 | 0.44 | 0.01 | 0.847 | F 93% |
| 98 | 8.89 to 8.99 | 0.45 | 0.02 | 0.845 | F 95% |
| 99 | 9.11 to 9.21 | 0.48 | 0.01 | 0.839 | F 94% |
| 100 | 9.18 to 9.25 | 0.49 | 0.01 | 0.837 | F 94% |
| 101 | 9.50 to 9.53 | 0.34 | 0.00 | 0.828 | F 96% |
| 102 | 9.60 to 9.68 | 0.37 | 0.01 | 0.823 | F 92% |
| 103 | 9.78 to 9.85 | 0.44 | 0.00 | 0.818 | F 96% |
| 104 | 10.11 to 10.20 | 0.38 | 0.01 | 0.807 | F 92% |
| 105 | 12.24 to 12.57 | 0.24 | 0.01 | 0.728 | F 99% |
| 106 | 12.35 to 12.84 | 0.25 | 0.01 | 0.723 | F 99% |
| 107 | 13.11 to 13.63 | 0.20 | 0.01 | 0.693 | F 99% |
| 108 | 13.20 to 13.82 | 0.18 | 0.01 | 0.688 | F 99% |
| 109 | 13.75 to 14.23 | 0.18 | 0.01 | 0.669 | F 98% |
| 110 | 13.85 to 14.43 | 0.18 | 0.01 | 0.663 | F 98% |
| 111 | 14.59 to 15.32 | 0.15 | 0.01 | 0.641 | F 97% |
| 112 | 15.03 to 15.62 | 0.15 | 0.00 | 0.625 | F 97% |
| 113 | 18.10 to 18.13 | 0.04 | 0.00 | 0.519 | F 97% |
| 114 | 18.13 to 18.15 | 0.05 | 0.00 | 0.518 | F 98% |
| 115 | 18.15 to 18.27 | 0.05 | 0.00 | 0.516 | F 97% |
| 116 | 18.30 to 18.37 | 0.06 | 0.01 | 0.511 | F 98% |
| 117 | 18.35 to 18.42 | 0.07 | 0.00 | 0.510 | F 98% |
| 118 | 18.40 to 18.50 | 0.08 | 0.00 | 0.507 | F 99% |
| 119 | 18.63 to 18.67 | 0.08 | 0.00 | 0.500 | F 95% |
| 120 | 18.67 to 18.71 | 0.08 | 0.01 | 0.499 | F 95% |
| 121 | 18.69 to 18.77 | 0.08 | 0.01 | 0.497 | F 94% |
| 122 | 18.75 to 18.79 | 0.08 | 0.01 | 0.496 | F 94% |
| 123 | 18.78 to 18.83 | 0.08 | 0.01 | 0.495 | F 93% |
| 124 | 18.80 to 18.88 | 0.08 | 0.00 | 0.493 | F 93% |
| 125 | 18.85 to 18.94 | 0.08 | 0.01 | 0.491 | F 92% |
| 126 | 18.90 to 18.98 | 0.08 | 0.01 | 0.490 | F 91% |
| 127 | 18.94 to 19.00 | 0.09 | 0.01 | 0.489 | F 91% |
| 128 | 18.98 to 19.11 | 0.08 | 0.01 | 0.486 | F 91% |
| 129 | 19.04 to 19.18 | 0.09 | 0.01 | 0.484 | F 90% |
| 130 | 19.15 to 19.37 | 0.08 | 0.01 | 0.478 | F 89% |
| 131 | 19.41 to 19.50 | 0.06 | 0.00 | 0.473 | F 86% |
| 132 | 19.47 to 19.58 | 0.07 | 0.01 | 0.470 | F 86% |
| 133 | 19.55 to 19.62 | 0.07 | 0.00 | 0.468 | F 86% |
| 134 | 19.61 to 19.72 | 0.07 | 0.00 | 0.465 | F 86% |
| 135 | 19.66 to 19.82 | 0.07 | 0.00 | 0.463 | F 86% |
| 136 | 19.74 to 19.92 | 0.07 | 0.00 | 0.459 | F 87% |
| 137 | 19.96 to 20.06 | 0.05 | 0.01 | 0.453 | F 94% |
| 138 | 20.44 to 20.80 | 0.01 | 0.01 | 0.433 | F 87% |
| 139 | 20.97 to 21.08 | 0.04 | 0.00 | 0.421 | F 91% |
| 140 | 21.12 to 21.28 | 0.04 | 0.00 | 0.415 | F 88% |
| 141 | 21.35 to 21.44 | 0.03 | 0.00 | 0.409 | F 85% |
| 142 | 21.64 to 21.87 | 0.04 | 0.01 | 0.397 | F 88% |
| 143 | 22.12 to 22.31 | 0.05 | 0.00 | 0.383 | F 78% |
| 144 | 22.81 to 22.87 | 0.03 | 0.00 | 0.365 | F 96% |

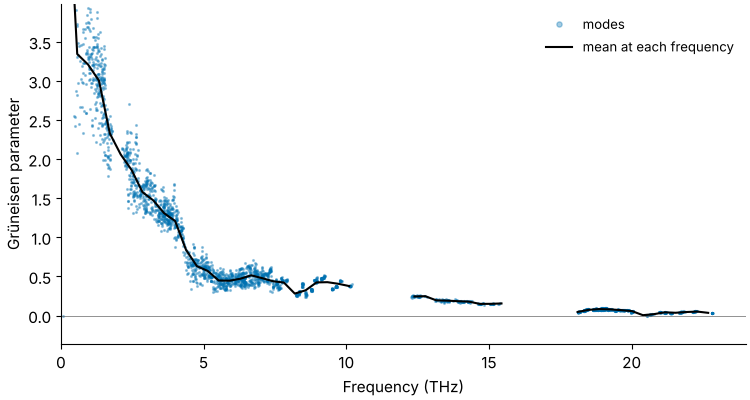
The volume Grüneisen parameters of 2,500 modes of S45 picked at random from the mesh, of which 5 lie outside the plot. A positive one softens as the crystal swells. Modes with a negative one hold 0.0% of the heat capacity at 300 K.

#### Expansion to first order

Warming at a fixed cell builds up a thermal pressure, positive in compression, whose slope with temperature is Σ c·γᵢ/V over the modes, where c is a mode's heat capacity. Letting the cell yield turns that into α = S·Σ c·γ/V. At 300 K, Cv = 2.4644 k per atom and V = 14.184 Å³ per atom, so Cv/V = 2.3988 MPa/K.

| Direction | γ, weighted by heat capacity | Thermal pressure's slope (MPa/K) | α (10⁻⁶/K) |
| --- | --- | --- | --- |
| xx | 1.000 | 2.398 | 64.58 |
| yy | 0.995 | 2.387 | 61.68 |
| zz | 1.029 | 2.467 | 53.34 |
| yz | 0.023 | 0.055 | 17.83 |
| xz | 0.005 | 0.011 | 17.32 |
| xy | −0.023 | −0.055 | 28.09 |

The first three add up to a volume coefficient of 179.6×10⁻⁶/K, and the shears are engineering strains. The tensor's principal values are 47.6, 49.4, 82.5×10⁻⁶/K. Zero-point motion alone swells the static cell by 1.55% in volume. The heat capacity at constant pressure adds T·V·α·C·α, which is 0.1336 k per atom at 300 K.

| T (K) | γ = αBV/Cv | α along a (10⁻⁶/K) | along b | along c | α volume | Volume over the static one (%) | Cp (J/(K mol of atoms)) |
| --- | --- | --- | --- | --- | --- | --- | --- |
| 30 | 2.592 | 26.81 | 26.49 | 20.13 | 67.70 | 1.633 | 3.009 |
| 40 | 2.259 | 34.30 | 33.92 | 26.76 | 88.26 | 1.711 | 4.512 |
| 50 | 2.010 | 40.06 | 39.67 | 32.06 | 104.52 | 1.808 | 6.019 |
| 75 | 1.635 | 49.46 | 49.15 | 41.18 | 131.99 | 2.107 | 9.397 |
| 100 | 1.442 | 54.74 | 54.48 | 46.73 | 148.06 | 2.459 | 12.012 |
| 125 | 1.324 | 57.91 | 57.68 | 50.31 | 158.05 | 2.842 | 14.031 |
| 150 | 1.241 | 59.96 | 59.74 | 52.73 | 164.64 | 3.246 | 15.666 |
| 200 | 1.126 | 62.38 | 62.17 | 55.64 | 172.53 | 4.091 | 18.229 |
| 250 | 1.053 | 63.73 | 63.53 | 57.25 | 176.91 | 4.966 | 20.146 |
| 300 | 1.004 | 64.58 | 64.38 | 58.22 | 179.59 | 5.858 | 21.601 |

Under 30 K the mesh is too coarse for the few modes that count. By 350 K the strain from warming has passed 1.7% in the mean or 3% in one direction, and a theory of first order gives no value.

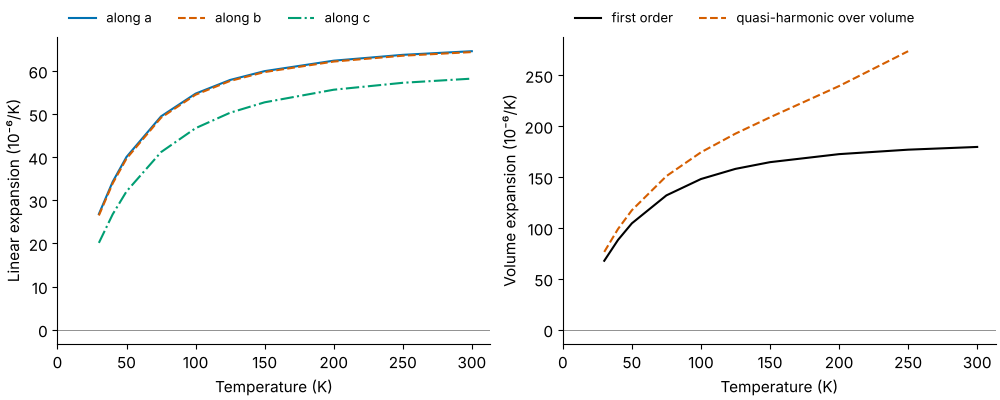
The coefficients of thermal expansion of S45, along the conventional cell's axes to first order (left) and of its volume (right). The first-order curves end before the strain from warming passes 1.7% in the mean or 3% in one direction. The quasi-harmonic curve ends where its least free energy leaves the volumes in the fit, or at 1,000 K.

#### The quasi-harmonic approximation over volume

At each of these volumes the cell's shape and the atoms were relaxed in the static potential, and the phonons were calculated again. Energies are in meV per atom, the static one being measured from the static minimum.

| Change (%) | Volume (Å³/atom) | Static energy | Static pressure (GPa) | Lowest mode (THz) | Mean (THz) | Phonons' free energy at 0 K | 300 K | 600 K | 900 K | In the fit |
| --- | --- | --- | --- | --- | --- | --- | --- | --- | --- | --- |
| −3.5 | 13.687 | 0.84 | 0.578 | 0.51i | 8.716 | 54.07 | 10.65 | −99.85 | −248.08 | yes |
| −2.0 | 13.900 | 0.26 | 0.302 | 0.52i | 8.663 | 53.74 | 9.56 | −101.94 | −251.19 | yes |
| −1.0 | 14.042 | 0.06 | 0.143 | 0.53i | 8.631 | 53.54 | 8.84 | −103.33 | −253.26 | yes |
| 0.0 | 14.184 | 0.00 | 0.000 | 0.53i | 8.600 | 53.35 | 8.15 | −104.66 | −255.23 | yes |
| 1.0 | 14.326 | 0.06 | −0.127 | 0.53i | 8.572 | 53.17 | 7.47 | −105.97 | −257.18 | yes |
| 2.0 | 14.468 | 0.22 | −0.239 | 0.54i | 8.544 | 53.00 | 6.79 | −107.29 | −259.16 | yes |
| 3.5 | 14.680 | 0.64 | −0.383 | 0.55i | 8.506 | 52.77 | 5.82 | −109.18 | −261.97 | yes |
| 5.0 | 14.893 | 1.23 | −0.501 | 0.55i | 8.472 | 52.56 | 4.87 | −111.03 | −264.72 | yes |
| 7.0 | 15.177 | 2.23 | −0.624 | 0.56i | 8.431 | 52.30 | 3.66 | −113.37 | −268.21 | yes |
| 9.5 | 15.531 | 3.73 | −0.731 | 0.56i | 8.389 | 52.04 | 2.32 | −115.97 | −272.07 | no |

Modes that are imaginary or under 0.1 THz are left out of the sums, and take their entropy with them. So the fit uses the longest run of volumes round the static one in which a real lowest mode keeps a third of its frequency, the share that is left out changes by under 0.05%, the cell relaxed, and the results lie on smooth curves.

The static energy is fitted by a third-order Birch–Murnaghan curve, which gives the calculated pressures within 0.01 GPa, and the phonons' free energy by a parabola, which misses it at 300 K by at most 0.009 meV per atom. Their sum F is least at the equilibrium volume. There B = V·∂²F/∂V², α = (∂s/∂V)/B with s the entropy, and Cp = Cv + T·V·B·α².

| T (K) | Volume (Å³/atom) | B (GPa) | α volume (10⁻⁶/K) | The same to first order | Cp (J/(K mol of atoms)) |
| --- | --- | --- | --- | --- | --- |
| 0 | 14.4053 | 12.5 | 0.0 | 0.0 | 0.000 |
| 50 | 14.4478 | 12.0 | 117.4 | 104.5 | 6.176 |
| 75 | 14.4965 | 11.6 | 150.9 | 132.0 | 9.565 |
| 100 | 14.5561 | 11.1 | 174.3 | 148.1 | 12.193 |
| 125 | 14.6231 | 10.6 | 192.7 | 158.0 | 14.231 |
| 150 | 14.6965 | 10.0 | 208.7 | 164.6 | 15.897 |
| 200 | 14.8622 | 8.9 | 239.4 | 172.5 | 18.564 |
| 250 | 15.0535 | 7.8 | 273.7 | 176.9 | 20.656 |

By 300 K the least free energy has left the volumes in the fit, and no value is given.

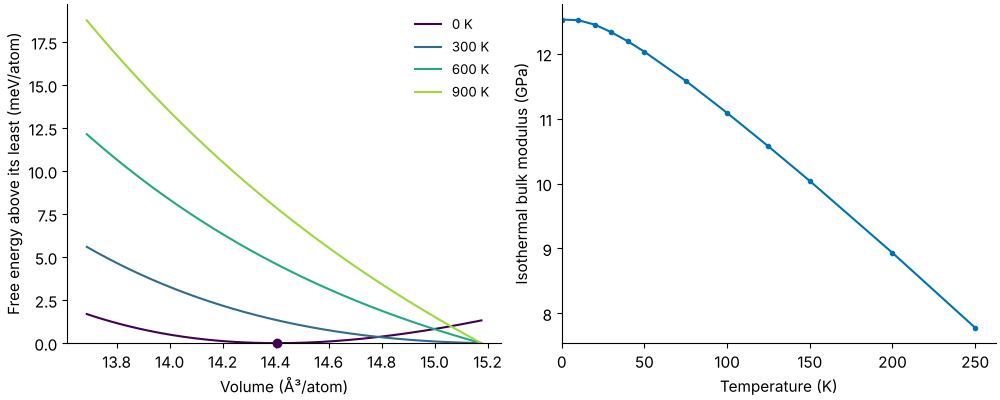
The fitted quasi-harmonic free energy of S45 against volume, each curve measured from its own lowest value, with a dot on each minimum that lies inside the range (left). The bulk modulus is the curvature at the minimum (right).

#### Error bars

The first-order calculation was repeated with a supercell of 1344 atoms, a mesh of 6×6×4 and strains of ±1.0%. Its lowest mode is 0.23i THz. At 300 K the two runs give the following.

| Run | α along a (10⁻⁶/K) | along b | along c | α volume | γ = αBV/Cv | Static B (GPa) | Cp (J/(K mol of atoms)) | Entropy (J/(K mol of atoms)) |
| --- | --- | --- | --- | --- | --- | --- | --- | --- |
| Main | 64.58 | 64.38 | 58.22 | 179.59 | 1.00 | 13.41 | 21.60 | 27.86 |
| Repeated | 64.87 | 64.84 | 58.89 | 180.83 | 1.02 | 13.47 | 21.62 | 27.89 |

The route over volume ends at 250 K, so the two theories' difference there is carried to 300 K in proportion to the temperature.

| Value | Source | Arithmetic | Change |
| --- | --- | --- | --- |
| Volume expansion, first order (10⁻⁶/K) | supercell, mesh and strain | 180.83 − 179.59 | 1.24 |
| Volume expansion, first order (10⁻⁶/K) | the two theories | (273.69 − 176.91) × 300/250 | 116.14 |
| Grüneisen parameter, αBV/Cv | supercell, mesh and strain | 1.02 − 1.00 | 0.02 |
| Grüneisen parameter, αBV/Cv | the two theories | 116.14 × 0.0056, which is BV/Cv in 10⁶ K | 0.65 |
| Cp (J/(K mol of atoms)) | supercell, mesh and strain | 21.62 − 21.60 | 0.02 |
| Cp (J/(K mol of atoms)) | the expansion's bar | 2 × 116.15/179.59 × 1.11, which is Cp − Cv | 1.44 |
| Vibrational entropy (J/(K mol of atoms)) | supercell, mesh and strain | 27.89 − 27.86 | 0.03 |
| Static bulk modulus (GPa) | supercell, mesh and strain | 13.47 − 13.41 | 0.06 |

A value's bar is the root of the sum of the squares of its changes, and at least one in the last place that is printed.

### The polymorph's values

| At 300 K | Value | Error bar | The bar covers |
| --- | --- | --- | --- |
| Volume expansion, first order (10⁻⁶/K) | 179.6 | ±116.1 | supercell, mesh and strain; the two theories |
| Grüneisen parameter, αBV/Cv | 1.00 | ±0.65 | supercell, mesh and strain; the two theories |
| Cp (J/(K mol of atoms)) | 21.60 | ±1.44 | supercell, mesh and strain; the expansion's bar |
| Vibrational entropy (J/(K mol of atoms)) | 27.86 | ±0.03 | supercell, mesh and strain |
| Static bulk modulus (GPa) | 13.4 | ±0.1 | supercell, mesh and strain |
| Cp (J/(g K)) | 0.448 | ±0.030 | supercell, mesh and strain; the expansion's bar |
| Debye temperature of the hot limit, from the mean square frequency (K) | 670 | not calculated | nothing |

The linear expansion of S45 at 300 K, to first order and in 10⁻⁶/K, is:

| Run | Along a | Along b | Along c | Least principal value | Middle | Greatest |
| --- | --- | --- | --- | --- | --- | --- |
| Main | 64.6 | 64.4 | 58.2 | 47.6 | 49.4 | 82.5 |
| Repeated with other settings | 64.9 | 64.8 | 58.9 | 47.7 | 49.7 | 83.4 |

As a test, six supercells were drawn from the harmonic phonons' own distribution of displacements, with zero-point motion. This is the rms force that the harmonic constants miss in them, as a share of the whole, at the first of 100, 300 and 600 K where it passes 40%. The test's supercell is smaller than the phonons', and has harmonic constants of its own. A large share need not shift an element's mean frequency much.

| T (K) | All atoms of S45 | F | Sb | Ta | Bi |
| --- | --- | --- | --- | --- | --- |
| 600 | 45% | 49% | 37% | 37% | 41% |

No bar covers anharmonicity beyond the quasi-harmonic level or the functional's error. With the force constants interpolated between the supercell's own wave vectors, S45 has imaginary modes down to 0.57i THz, which are left out of any sum that meets them. At q = (−1/5, −1/10, −1/10) in the conventional cell's reciprocal axes, interpolation gives 0.57i THz, and a supercell that holds that wave vector gives 0.38 THz. So that mode is an artefact of the interpolation. False softness tends to overstate the atoms' thermal motion, and makes other values that hang on the lowest modes less sure. In S45 45% of the rms force at 600 K isn't harmonic, so its values at that temperature and above are rough. No separate long-range electric term is added to the phonons, so the splitting of longitudinal from transverse optical modes is missing at Γ and rough near it. Values above room temperature assume that the phase survives.

## Thermal conductivity of the lattice of polymorph S45

The phonons here are calculated in the learned interatomic potential that was used for the structure search.

Phonons carry heat in two ways. Each mode travels as a particle until it is scattered, which gives κ = Σ c·v·v·τ/V from its heat capacity c, group velocity v and lifetime τ. Where branches lie closer together than their widths, heat also passes between them like a wave. That second part, the coherence, comes from the terms of the Green–Kubo formula that join two different branches at one wave vector, each weighted by a Lorentzian of their difference in frequency with the sum of their widths. It is negligible in simple crystals, but its share grows with temperature, and it can dominate in large or soft cells. Both need the modes' widths, and so the cubic part of the energy.

### Polymorph S45

The structure (48 atoms in the primitive cell) is at rest in the potential, and its harmonic constants come from a supercell of 3120 atoms.

#### How anharmonic it is

Six supercells were drawn at each temperature from the harmonic phonons' own distribution of displacements, with zero-point motion and without modes under 0.3 THz. The measure is the rms of the force that the harmonic constants miss, over the rms of the whole force. The test's supercell is smaller than the phonons', and has harmonic constants of its own. Perturbation theory is taken here to be rough where that passes 0.4.

| T (K) | All atoms | F | Sb | Ta | Bi |
| --- | --- | --- | --- | --- | --- |
| 100 | 0.183 | 0.182 | 0.187 | 0.157 | 0.192 |
| 300 | 0.294 | 0.302 | 0.273 | 0.304 | 0.282 |
| 600 | 0.451 | 0.486 | 0.367 | 0.372 | 0.409 |

#### Third-order force constants

Each atom of the primitive cell was moved by ±0.03 Å along each axis, together with each atom within 5.40 Å of it, in a supercell of 192 atoms. That took 83,808 supercells. From the force F on a third atom, Φ = −[F(+,+) − F(+,−) − F(−,+) + F(−,−)]/(4h²), where h is the step. The constants were kept for the 53,244 ordered sets of three atoms, the first in the primitive cell, that all lie within that range of one another. They should not depend on the order of the three, and averaging over the orders changed them by 0.23%. They should also sum to zero over any one atom, since moving the whole crystal costs nothing. The cut-off breaks that rule slightly, and restoring it changed them by 0.56%.

#### Widths

A mode decays into two others, or merges with one, at a rate given by the golden rule, and its width is that rate over 2π. The sum runs over a mesh of 108 wave vectors, of which 56 are distinct, with tetrahedra for the conservation of energy. Natural isotopes add a width that doesn't depend on temperature. Widths here are full widths in THz, and a lifetime is τ = 1/(2π × width). These are the optical modes at Γ. The rule fails for a mode that is wider than its frequency, and overstates the isotopes' width in a flat branch. No separate long-range electric term is added to the phonons, so the splitting of longitudinal from transverse optical modes is missing at Γ and rough near it.

| Mode | THz | Width at 100 K | 300 K | 600 K | From isotopes | Lifetime at 300 K (ps) |
| --- | --- | --- | --- | --- | --- | --- |
| 4 | 0.97 | 0.0093 | 0.0319 | 0.0648 | 0.0000 | 4.99 |
| 5 | 1.09 | 0.0124 | 0.0425 | 0.0862 | 0.0000 | 3.75 |
| 6 | 1.20 | 0.0083 | 0.0276 | 0.0558 | 0.0000 | 5.77 |
| 7 | 1.23 | 0.0167 | 0.0569 | 0.1154 | 0.0000 | 2.80 |
| 8 | 1.32 | 0.0135 | 0.0460 | 0.0932 | 0.0000 | 3.46 |
| 9 | 1.34 | 0.0137 | 0.0468 | 0.0950 | 0.0000 | 3.40 |
| 10 | 1.44 | 0.0170 | 0.0582 | 0.1181 | 0.0000 | 2.73 |
| 11 | 1.47 | 0.0179 | 0.0608 | 0.1233 | 0.0000 | 2.62 |
| 12 | 1.61 | 0.0128 | 0.0449 | 0.0914 | 0.0000 | 3.54 |
| 13 | 1.62 | 0.0156 | 0.0541 | 0.1102 | 0.0000 | 2.94 |
| 14 | 1.65 | 0.0175 | 0.0596 | 0.1210 | 0.0000 | 2.67 |
| 15 | 1.68 | 0.0153 | 0.0532 | 0.1081 | 0.0000 | 2.99 |
| 16 | 1.86 | 0.0310 | 0.1011 | 0.2042 | 0.0000 | 1.57 |
| 17 | 2.24 | 0.0387 | 0.1292 | 0.2617 | 0.0000 | 1.23 |
| 18 | 2.28 | 0.0433 | 0.1427 | 0.2885 | 0.0000 | 1.12 |
| 19 | 2.33 | 0.0267 | 0.0935 | 0.1913 | 0.0000 | 1.70 |
| 20 | 2.38 | 0.0512 | 0.1687 | 0.3411 | 0.0000 | 0.943 |
| 21 | 2.47 | 0.0427 | 0.1442 | 0.2926 | 0.0000 | 1.10 |
| 22 | 2.48 | 0.0406 | 0.1397 | 0.2840 | 0.0000 | 1.14 |
| 23 | 2.56 | 0.0482 | 0.1619 | 0.3283 | 0.0000 | 0.983 |
| 24 | 2.66 | 0.0398 | 0.1368 | 0.2785 | 0.0000 | 1.16 |
| 25 | 2.70 | 0.0590 | 0.2027 | 0.4119 | 0.0000 | 0.785 |
| 26 | 2.94 | 0.0274 | 0.0990 | 0.2023 | 0.0000 | 1.61 |
| 27 | 2.99 | 0.0332 | 0.1185 | 0.2419 | 0.0000 | 1.34 |
| 28 | 3.02 | 0.0306 | 0.1074 | 0.2192 | 0.0000 | 1.48 |
| 29 | 3.08 | 0.0356 | 0.1223 | 0.2486 | 0.0000 | 1.30 |
| 30 | 3.18 | 0.0314 | 0.1096 | 0.2233 | 0.0000 | 1.45 |
| 31 | 3.22 | 0.0309 | 0.1084 | 0.2210 | 0.0000 | 1.47 |
| 32 | 3.30 | 0.0368 | 0.1302 | 0.2662 | 0.0000 | 1.22 |
| 33 | 3.37 | 0.0429 | 0.1475 | 0.3002 | 0.0000 | 1.08 |
| 34 | 3.39 | 0.0368 | 0.1308 | 0.2676 | 0.0000 | 1.22 |
| 35 | 3.47 | 0.0420 | 0.1490 | 0.3047 | 0.0000 | 1.07 |
| 36 | 3.54 | 0.0470 | 0.1613 | 0.3281 | 0.0000 | 0.987 |
| 37 | 3.59 | 0.0466 | 0.1591 | 0.3241 | 0.0000 | 1.00 |
| 38 | 3.73 | 0.0475 | 0.1641 | 0.3350 | 0.0000 | 0.970 |
| 39 | 3.77 | 0.0464 | 0.1592 | 0.3249 | 0.0000 | 1.000 |
| 40 | 3.80 | 0.0532 | 0.1761 | 0.3579 | 0.0000 | 0.904 |
| 41 | 3.86 | 0.0539 | 0.1831 | 0.3727 | 0.0000 | 0.869 |
| 42 | 3.92 | 0.0618 | 0.2021 | 0.4094 | 0.0000 | 0.788 |
| 43 | 3.98 | 0.0632 | 0.2064 | 0.4184 | 0.0000 | 0.771 |
| 44 | 4.04 | 0.0773 | 0.2566 | 0.5213 | 0.0000 | 0.620 |
| 45 | 4.11 | 0.0582 | 0.1996 | 0.4082 | 0.0000 | 0.797 |
| 46 | 4.13 | 0.0718 | 0.2345 | 0.4752 | 0.0000 | 0.679 |
| 47 | 4.17 | 0.0611 | 0.2025 | 0.4112 | 0.0000 | 0.786 |
| 48 | 4.28 | 0.0483 | 0.1684 | 0.3444 | 0.0000 | 0.945 |
| 49 | 4.32 | 0.0492 | 0.1788 | 0.3678 | 0.0000 | 0.890 |
| 50 | 4.54 | 0.0583 | 0.1947 | 0.3973 | 0.0000 | 0.818 |
| 51 | 4.55 | 0.0409 | 0.1633 | 0.3463 | 0.0000 | 0.974 |
| 52 | 4.65 | 0.0561 | 0.1903 | 0.3906 | 0.0000 | 0.836 |
| 53 | 4.72 | 0.0594 | 0.1961 | 0.4005 | 0.0000 | 0.812 |
| 54 | 4.80 | 0.0734 | 0.2401 | 0.4891 | 0.0000 | 0.663 |
| 55 | 4.85 | 0.0747 | 0.2559 | 0.5276 | 0.0000 | 0.622 |
| 56 | 4.89 | 0.0684 | 0.2366 | 0.4854 | 0.0000 | 0.673 |
| 57 | 5.01 | 0.0693 | 0.2402 | 0.4948 | 0.0000 | 0.663 |
| 58 | 5.05 | 0.0684 | 0.2167 | 0.4398 | 0.0000 | 0.734 |
| 59 | 5.20 | 0.0638 | 0.2050 | 0.4167 | 0.0000 | 0.776 |
| 60 | 5.25 | 0.0609 | 0.1918 | 0.3886 | 0.0000 | 0.830 |
| 61 | 5.31 | 0.0443 | 0.1436 | 0.2918 | 0.0000 | 1.11 |
| 62 | 5.43 | 0.0441 | 0.1403 | 0.2853 | 0.0000 | 1.13 |
| 63 | 5.55 | 0.0560 | 0.1793 | 0.3649 | 0.0000 | 0.888 |
| 64 | 5.60 | 0.0476 | 0.1471 | 0.2970 | 0.0000 | 1.08 |
| 65 | 5.69 | 0.0491 | 0.1512 | 0.3053 | 0.0000 | 1.05 |
| 66 | 5.73 | 0.0548 | 0.1645 | 0.3312 | 0.0000 | 0.967 |
| 67 | 5.82 | 0.0505 | 0.1520 | 0.3053 | 0.0000 | 1.05 |
| 68 | 5.86 | 0.0571 | 0.1735 | 0.3498 | 0.0000 | 0.917 |
| 69 | 5.98 | 0.0625 | 0.1818 | 0.3636 | 0.0000 | 0.876 |
| 70 | 5.99 | 0.0611 | 0.1907 | 0.3861 | 0.0000 | 0.835 |
| 71 | 6.04 | 0.0544 | 0.1620 | 0.3254 | 0.0000 | 0.982 |
| 72 | 6.09 | 0.0649 | 0.1867 | 0.3733 | 0.0000 | 0.852 |
| 73 | 6.15 | 0.0687 | 0.1960 | 0.3914 | 0.0000 | 0.812 |
| 74 | 6.30 | 0.0761 | 0.2186 | 0.4374 | 0.0000 | 0.728 |
| 75 | 6.35 | 0.0724 | 0.2173 | 0.4376 | 0.0000 | 0.732 |
| 76 | 6.41 | 0.0632 | 0.1890 | 0.3808 | 0.0000 | 0.842 |
| 77 | 6.45 | 0.0724 | 0.2039 | 0.4069 | 0.0000 | 0.780 |
| 78 | 6.58 | 0.0618 | 0.1854 | 0.3754 | 0.0000 | 0.859 |
| 79 | 6.67 | 0.0779 | 0.2258 | 0.4524 | 0.0000 | 0.705 |
| 80 | 6.75 | 0.0611 | 0.1766 | 0.3536 | 0.0000 | 0.901 |
| 81 | 6.81 | 0.0662 | 0.1958 | 0.3940 | 0.0000 | 0.813 |
| 82 | 6.91 | 0.0743 | 0.2099 | 0.4195 | 0.0000 | 0.758 |
| 83 | 7.05 | 0.0850 | 0.2316 | 0.4600 | 0.0000 | 0.687 |
| 84 | 7.12 | 0.0920 | 0.2564 | 0.5115 | 0.0000 | 0.621 |
| 85 | 7.22 | 0.0803 | 0.2287 | 0.4572 | 0.0000 | 0.696 |
| 86 | 7.31 | 0.0712 | 0.1993 | 0.3984 | 0.0000 | 0.799 |
| 87 | 7.37 | 0.0954 | 0.2637 | 0.5253 | 0.0000 | 0.604 |
| 88 | 7.47 | 0.1009 | 0.3203 | 0.6532 | 0.0000 | 0.497 |
| 89 | 7.60 | 0.0851 | 0.2376 | 0.4749 | 0.0000 | 0.670 |
| 90 | 7.76 | 0.0687 | 0.1934 | 0.3876 | 0.0000 | 0.823 |
| 91 | 7.83 | 0.0783 | 0.2201 | 0.4402 | 0.0000 | 0.723 |
| 92 | 8.24 | 0.0716 | 0.1890 | 0.3746 | 0.0000 | 0.842 |
| 93 | 8.34 | 0.0628 | 0.1898 | 0.3858 | 0.0030 | 0.826 |
| 94 | 8.44 | 0.0971 | 0.2608 | 0.5193 | 0.0000 | 0.610 |
| 95 | 8.52 | 0.0688 | 0.2073 | 0.4215 | 0.0000 | 0.768 |
| 96 | 8.80 | 0.0614 | 0.1788 | 0.3619 | 0.0005 | 0.888 |
| 97 | 8.84 | 0.1125 | 0.3201 | 0.6435 | 0.0000 | 0.497 |
| 98 | 8.89 | 0.1203 | 0.3586 | 0.7265 | 0.0000 | 0.444 |
| 99 | 9.13 | 0.1273 | 0.4108 | 0.8461 | 0.0000 | 0.387 |
| 100 | 9.24 | 0.1249 | 0.3872 | 0.7910 | 0.0000 | 0.411 |
| 101 | 9.49 | 0.1242 | 0.3612 | 0.7312 | 0.0000 | 0.441 |
| 102 | 9.60 | 0.1199 | 0.3603 | 0.7326 | 0.0000 | 0.442 |
| 103 | 9.79 | 0.1295 | 0.3742 | 0.7558 | 0.0000 | 0.425 |
| 104 | 10.13 | 0.1362 | 0.4161 | 0.8488 | 0.0010 | 0.382 |
| 105 | 12.26 | 0.3334 | 0.7886 | 1.5417 | 0.0000 | 0.202 |
| 106 | 12.35 | 0.3504 | 0.7822 | 1.5122 | 0.0000 | 0.203 |
| 107 | 13.45 | 0.2693 | 0.5659 | 1.0817 | 0.0000 | 0.281 |
| 108 | 13.63 | 0.3183 | 0.6582 | 1.2536 | 0.0000 | 0.242 |
| 109 | 13.74 | 0.4164 | 0.8539 | 1.6225 | 0.0000 | 0.186 |
| 110 | 13.85 | 0.3695 | 0.7538 | 1.4304 | 0.0000 | 0.211 |
| 111 | 14.58 | 0.4731 | 0.9397 | 1.7758 | 0.0000 | 0.169 |
| 112 | 15.47 | 0.1672 | 0.3527 | 0.6738 | 0.0000 | 0.451 |
| 113 | 18.11 | 0.0261 | 0.0575 | 0.1102 | 0.0000 | 2.77 |
| 114 | 18.13 | 0.0172 | 0.0407 | 0.0791 | 0.0000 | 3.91 |
| 115 | 18.27 | 0.0447 | 0.0882 | 0.1652 | 0.0000 | 1.80 |
| 116 | 18.34 | 0.0363 | 0.0656 | 0.1211 | 0.0000 | 2.43 |
| 117 | 18.38 | 0.0223 | 0.0460 | 0.0871 | 0.0000 | 3.46 |
| 118 | 18.41 | 0.0326 | 0.0636 | 0.1188 | 0.0000 | 2.50 |
| 119 | 18.64 | 0.0100 | 0.0192 | 0.0358 | 0.0000 | 8.27 |
| 120 | 18.69 | 0.0100 | 0.0193 | 0.0359 | 0.0000 | 8.24 |
| 121 | 18.72 | 0.0078 | 0.0152 | 0.0285 | 0.0000 | 10.4 |
| 122 | 18.77 | 0.0086 | 0.0171 | 0.0320 | 0.0000 | 9.30 |
| 123 | 18.79 | 0.0052 | 0.0106 | 0.0200 | 0.0000 | 15.0 |
| 124 | 18.84 | 0.0060 | 0.0117 | 0.0219 | 0.0000 | 13.6 |
| 125 | 18.87 | 0.0045 | 0.0090 | 0.0169 | 0.0000 | 17.7 |
| 126 | 18.95 | 0.0069 | 0.0149 | 0.0286 | 0.0000 | 10.7 |
| 127 | 18.99 | 0.0075 | 0.0156 | 0.0294 | 0.0000 | 10.2 |
| 128 | 19.01 | 0.0083 | 0.0163 | 0.0304 | 0.0000 | 9.77 |
| 129 | 19.07 | 0.0063 | 0.0128 | 0.0242 | 0.0000 | 12.4 |
| 130 | 19.17 | 0.0060 | 0.0120 | 0.0226 | 0.0000 | 13.2 |
| 131 | 19.45 | 0.0113 | 0.0259 | 0.0496 | 0.0000 | 6.14 |
| 132 | 19.50 | 0.0088 | 0.0204 | 0.0393 | 0.0000 | 7.78 |
| 133 | 19.59 | 0.0134 | 0.0310 | 0.0594 | 0.0000 | 5.14 |
| 134 | 19.62 | 0.0105 | 0.0245 | 0.0470 | 0.0000 | 6.50 |
| 135 | 19.66 | 0.0123 | 0.0273 | 0.0520 | 0.0000 | 5.83 |
| 136 | 19.74 | 0.0117 | 0.0266 | 0.0509 | 0.0000 | 5.98 |
| 137 | 20.02 | 0.0204 | 0.0375 | 0.0690 | 0.0003 | 4.21 |
| 138 | 20.42 | 0.0113 | 0.0253 | 0.0486 | 0.0000 | 6.29 |
| 139 | 21.01 | 0.0100 | 0.0212 | 0.0401 | 0.0000 | 7.50 |
| 140 | 21.11 | 0.0118 | 0.0208 | 0.0377 | 0.0000 | 7.66 |
| 141 | 21.36 | 0.0115 | 0.0205 | 0.0373 | 0.0102 | 5.18 |
| 142 | 21.64 | 0.0173 | 0.0345 | 0.0645 | 0.0000 | 4.61 |
| 143 | 22.12 | 0.0135 | 0.0227 | 0.0406 | 0.0000 | 7.01 |
| 144 | 22.82 | 0.0393 | 0.0614 | 0.1077 | 0.0000 | 2.59 |

Over the whole mesh at 300 K, with the branches numbered by frequency and the means weighted by heat capacity:

| Branch | Mean THz | Heat capacity (kJ/(m³ K)) | Mean speed (km/s) | Mean width (THz) | Particle conductivity (mW/(m K)) |
| --- | --- | --- | --- | --- | --- |
| 1 | 0.68 | 19.3 | 1.428 | 0.0230 | 148.1 |
| 2 | 0.76 | 20.1 | 1.219 | 0.0243 | 134.1 |
| 3 | 0.89 | 20.1 | 1.008 | 0.0252 | 86.5 |
| 4 | 0.99 | 20.2 | 0.830 | 0.0298 | 36.8 |
| 5 | 1.06 | 20.2 | 0.737 | 0.0327 | 23.4 |
| 6 | 1.15 | 20.2 | 0.599 | 0.0390 | 12.4 |
| 7 | 1.21 | 20.2 | 0.509 | 0.0420 | 8.3 |
| 8 | 1.26 | 20.2 | 0.508 | 0.0439 | 8.1 |
| 9 | 1.32 | 20.2 | 0.554 | 0.0466 | 9.5 |
| 10 | 1.37 | 20.2 | 0.549 | 0.0480 | 9.6 |
| 11 | 1.43 | 20.2 | 0.389 | 0.0522 | 4.3 |
| 12 | 1.48 | 20.2 | 0.454 | 0.0544 | 5.3 |
| 13 | 1.53 | 20.2 | 0.424 | 0.0556 | 4.3 |
| 14 | 1.60 | 20.2 | 0.412 | 0.0597 | 3.9 |
| 15 | 1.67 | 20.2 | 0.334 | 0.0668 | 2.1 |
| 16 | 1.74 | 20.1 | 0.349 | 0.0753 | 2.1 |
| 17 | 2.26 | 20.1 | 0.325 | 0.1420 | 1.0 |
| 18 | 2.34 | 20.0 | 0.261 | 0.1494 | 0.6 |
| 19 | 2.41 | 20.0 | 0.282 | 0.1400 | 0.8 |
| 20 | 2.46 | 20.0 | 0.308 | 0.1445 | 1.0 |
| 21 | 2.51 | 20.0 | 0.297 | 0.1442 | 0.8 |
| 22 | 2.56 | 20.0 | 0.296 | 0.1528 | 0.8 |
| 23 | 2.62 | 20.0 | 0.324 | 0.1559 | 0.9 |
| 24 | 2.68 | 20.0 | 0.383 | 0.1532 | 1.3 |
| 25 | 2.77 | 20.0 | 0.378 | 0.1403 | 1.3 |
| 26 | 2.88 | 19.9 | 0.340 | 0.1244 | 1.2 |
| 27 | 2.93 | 19.9 | 0.261 | 0.1271 | 0.7 |
| 28 | 2.98 | 19.9 | 0.236 | 0.1232 | 0.6 |
| 29 | 3.06 | 19.9 | 0.345 | 0.1218 | 1.3 |
| 30 | 3.12 | 19.9 | 0.384 | 0.1263 | 1.4 |
| 31 | 3.18 | 19.8 | 0.349 | 0.1295 | 1.2 |
| 32 | 3.28 | 19.8 | 0.327 | 0.1378 | 0.9 |
| 33 | 3.39 | 19.8 | 0.304 | 0.1471 | 0.8 |
| 34 | 3.44 | 19.8 | 0.314 | 0.1492 | 0.9 |
| 35 | 3.51 | 19.8 | 0.280 | 0.1586 | 0.6 |
| 36 | 3.58 | 19.7 | 0.247 | 0.1707 | 0.5 |
| 37 | 3.62 | 19.7 | 0.215 | 0.1714 | 0.3 |
| 38 | 3.67 | 19.7 | 0.232 | 0.1766 | 0.4 |
| 39 | 3.73 | 19.7 | 0.179 | 0.1739 | 0.2 |
| 40 | 3.77 | 19.7 | 0.189 | 0.1820 | 0.2 |
| 41 | 3.82 | 19.7 | 0.217 | 0.1922 | 0.3 |
| 42 | 3.87 | 19.6 | 0.219 | 0.1979 | 0.3 |
| 43 | 3.93 | 19.6 | 0.248 | 0.1972 | 0.4 |
| 44 | 4.00 | 19.6 | 0.237 | 0.2074 | 0.3 |
| 45 | 4.06 | 19.6 | 0.163 | 0.2077 | 0.2 |
| 46 | 4.13 | 19.6 | 0.165 | 0.1945 | 0.2 |
| 47 | 4.19 | 19.5 | 0.129 | 0.2005 | 0.1 |
| 48 | 4.27 | 19.5 | 0.169 | 0.2007 | 0.2 |
| 49 | 4.43 | 19.5 | 0.272 | 0.1847 | 0.5 |
| 50 | 4.55 | 19.4 | 0.289 | 0.1879 | 0.6 |
| 51 | 4.63 | 19.4 | 0.243 | 0.2076 | 0.4 |
| 52 | 4.70 | 19.4 | 0.248 | 0.2110 | 0.4 |
| 53 | 4.77 | 19.3 | 0.292 | 0.2300 | 0.5 |
| 54 | 4.87 | 19.3 | 0.299 | 0.2287 | 0.5 |
| 55 | 4.94 | 19.3 | 0.303 | 0.2320 | 0.5 |
| 56 | 5.00 | 19.2 | 0.230 | 0.2308 | 0.3 |
| 57 | 5.07 | 19.2 | 0.235 | 0.2175 | 0.3 |
| 58 | 5.14 | 19.2 | 0.288 | 0.2167 | 0.5 |
| 59 | 5.22 | 19.1 | 0.254 | 0.2081 | 0.4 |
| 60 | 5.30 | 19.1 | 0.277 | 0.1984 | 0.5 |
| 61 | 5.40 | 19.1 | 0.367 | 0.1826 | 0.9 |
| 62 | 5.48 | 19.0 | 0.264 | 0.1803 | 0.5 |
| 63 | 5.55 | 19.0 | 0.272 | 0.1727 | 0.6 |
| 64 | 5.61 | 19.0 | 0.238 | 0.1661 | 0.5 |
| 65 | 5.67 | 18.9 | 0.253 | 0.1618 | 0.5 |
| 66 | 5.73 | 18.9 | 0.273 | 0.1589 | 0.6 |
| 67 | 5.80 | 18.9 | 0.256 | 0.1589 | 0.5 |
| 68 | 5.88 | 18.8 | 0.274 | 0.1680 | 0.5 |
| 69 | 5.94 | 18.8 | 0.220 | 0.1804 | 0.3 |
| 70 | 6.01 | 18.8 | 0.232 | 0.1872 | 0.4 |
| 71 | 6.10 | 18.7 | 0.249 | 0.1804 | 0.4 |
| 72 | 6.18 | 18.7 | 0.282 | 0.1894 | 0.5 |
| 73 | 6.26 | 18.7 | 0.252 | 0.1951 | 0.5 |
| 74 | 6.32 | 18.6 | 0.189 | 0.1950 | 0.2 |
| 75 | 6.38 | 18.6 | 0.222 | 0.2143 | 0.3 |
| 76 | 6.44 | 18.6 | 0.223 | 0.2125 | 0.3 |
| 77 | 6.52 | 18.5 | 0.244 | 0.2216 | 0.3 |
| 78 | 6.61 | 18.5 | 0.269 | 0.2179 | 0.4 |
| 79 | 6.69 | 18.5 | 0.249 | 0.2127 | 0.3 |
| 80 | 6.78 | 18.4 | 0.212 | 0.2054 | 0.4 |
| 81 | 6.84 | 18.4 | 0.225 | 0.1987 | 0.3 |
| 82 | 6.94 | 18.3 | 0.266 | 0.1980 | 0.4 |
| 83 | 7.03 | 18.3 | 0.289 | 0.2088 | 0.5 |
| 84 | 7.11 | 18.2 | 0.174 | 0.2202 | 0.2 |
| 85 | 7.23 | 18.2 | 0.189 | 0.2263 | 0.2 |
| 86 | 7.32 | 18.1 | 0.192 | 0.2427 | 0.2 |
| 87 | 7.42 | 18.1 | 0.173 | 0.2153 | 0.2 |
| 88 | 7.54 | 18.0 | 0.161 | 0.2663 | 0.2 |
| 89 | 7.65 | 17.9 | 0.217 | 0.2186 | 0.2 |
| 90 | 7.74 | 17.9 | 0.122 | 0.2260 | 0.1 |
| 91 | 7.89 | 17.8 | 0.181 | 0.2015 | 0.2 |
| 92 | 8.26 | 17.6 | 0.078 | 0.2119 | 0.0 |
| 93 | 8.35 | 17.5 | 0.064 | 0.2090 | 0.0 |
| 94 | 8.46 | 17.4 | 0.130 | 0.2534 | 0.1 |
| 95 | 8.57 | 17.4 | 0.166 | 0.2096 | 0.2 |
| 96 | 8.78 | 17.3 | 0.085 | 0.2131 | 0.0 |
| 97 | 8.91 | 17.2 | 0.172 | 0.3127 | 0.1 |
| 98 | 8.95 | 17.1 | 0.131 | 0.3129 | 0.1 |
| 99 | 9.14 | 17.0 | 0.152 | 0.4116 | 0.1 |
| 100 | 9.22 | 17.0 | 0.113 | 0.3971 | 0.0 |
| 101 | 9.51 | 16.8 | 0.047 | 0.3766 | 0.0 |
| 102 | 9.64 | 16.7 | 0.109 | 0.3607 | 0.0 |
| 103 | 9.80 | 16.6 | 0.081 | 0.3856 | 0.0 |
| 104 | 10.13 | 16.4 | 0.107 | 0.3847 | 0.0 |
| 105 | 12.40 | 14.8 | 0.586 | 0.7836 | 0.5 |
| 106 | 12.54 | 14.7 | 0.807 | 0.7502 | 1.0 |
| 107 | 13.34 | 14.1 | 0.856 | 0.6169 | 1.1 |
| 108 | 13.49 | 14.0 | 0.849 | 0.7104 | 1.0 |
| 109 | 13.99 | 13.6 | 0.609 | 0.6812 | 0.5 |
| 110 | 14.17 | 13.4 | 0.881 | 0.5925 | 1.1 |
| 111 | 14.75 | 13.0 | 0.884 | 0.5987 | 1.6 |
| 112 | 15.19 | 12.7 | 0.713 | 0.6062 | 0.9 |
| 113 | 18.11 | 10.5 | 0.031 | 0.0539 | 0.0 |
| 114 | 18.14 | 10.5 | 0.031 | 0.0542 | 0.0 |
| 115 | 18.18 | 10.5 | 0.133 | 0.0632 | 0.2 |
| 116 | 18.34 | 10.4 | 0.090 | 0.0593 | 0.1 |
| 117 | 18.37 | 10.3 | 0.104 | 0.0675 | 0.1 |
| 118 | 18.45 | 10.3 | 0.156 | 0.0633 | 0.3 |
| 119 | 18.66 | 10.1 | 0.062 | 0.0210 | 0.1 |
| 120 | 18.68 | 10.1 | 0.055 | 0.0203 | 0.1 |
| 121 | 18.73 | 10.1 | 0.104 | 0.0136 | 0.6 |
| 122 | 18.77 | 10.1 | 0.079 | 0.0113 | 0.4 |
| 123 | 18.80 | 10.0 | 0.088 | 0.0131 | 0.4 |
| 124 | 18.84 | 10.0 | 0.124 | 0.0127 | 0.8 |
| 125 | 18.89 | 10.0 | 0.149 | 0.0135 | 1.4 |
| 126 | 18.94 | 9.9 | 0.121 | 0.0157 | 0.7 |
| 127 | 18.98 | 9.9 | 0.111 | 0.0160 | 0.6 |
| 128 | 19.04 | 9.9 | 0.228 | 0.0148 | 2.5 |
| 129 | 19.11 | 9.8 | 0.282 | 0.0171 | 3.8 |
| 130 | 19.27 | 9.7 | 0.349 | 0.0161 | 5.0 |
| 131 | 19.44 | 9.6 | 0.128 | 0.0240 | 0.6 |
| 132 | 19.53 | 9.5 | 0.174 | 0.0251 | 0.8 |
| 133 | 19.58 | 9.5 | 0.149 | 0.0267 | 0.6 |
| 134 | 19.66 | 9.4 | 0.193 | 0.0263 | 1.0 |
| 135 | 19.73 | 9.4 | 0.226 | 0.0280 | 1.4 |
| 136 | 19.85 | 9.3 | 0.236 | 0.0282 | 1.5 |
| 137 | 20.01 | 9.2 | 0.120 | 0.0383 | 0.2 |
| 138 | 20.62 | 8.8 | 0.479 | 0.0261 | 5.9 |
| 139 | 21.00 | 8.5 | 0.128 | 0.0200 | 0.6 |
| 140 | 21.18 | 8.4 | 0.167 | 0.0324 | 0.7 |
| 141 | 21.38 | 8.3 | 0.126 | 0.0368 | 0.3 |
| 142 | 21.75 | 8.1 | 0.298 | 0.0374 | 1.3 |
| 143 | 22.21 | 7.8 | 0.244 | 0.0447 | 0.7 |
| 144 | 22.82 | 7.4 | 0.063 | 0.0574 | 0.0 |

The heat capacity comes to 2.40 MJ/(m³ K), and the last column to 0.579 W/(m K). The mean mode moves at 0.30 km/s and has a width of 0.18 THz, against a mean spacing between branches of 22.87/144 = 0.16 THz. Weighted by the particle conductivity, the median speed is 1.48 km/s, the median lifetime 7.9 ps and the median mean free path 12 nm.

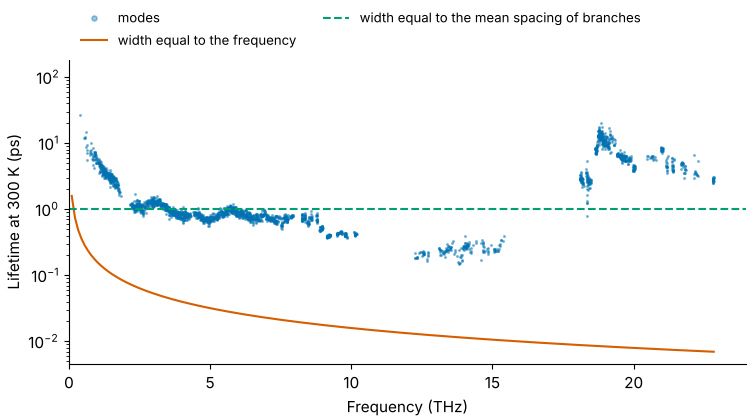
The lifetimes at 300 K of 2,500 modes of S45, picked at random from the mesh's distinct wave vectors. Modes below the dashed line overlap their neighbours, as do some above it where branches crowd. Below the solid line a mode would hardly oscillate, and none of those drawn lies there.

#### The conductivity

Conductivities are in W/(m K). x, y and z are the Cartesian axes in which the conventional cell's unit vectors are a = (1.000, 0.000, 0.000), b = (0.096, 0.995, 0.000), c = (0.128, 0.114, 0.985).

| T (K) | xx | yy | zz | yz | xz | xy | Mean as particles | Mean between branches | Mean in total | Width ÷ frequency, capped at 100%, mean by heat capacity |
| --- | --- | --- | --- | --- | --- | --- | --- | --- | --- | --- |
| 50 | 3.956 | 4.810 | 3.709 | −0.798 | −0.094 | −1.607 | 4.105 | 0.053 | 4.159 | 0.5% |
| 100 | 1.786 | 2.175 | 1.700 | −0.341 | −0.034 | −0.729 | 1.738 | 0.149 | 1.887 | 1.2% |
| 150 | 1.257 | 1.520 | 1.210 | −0.223 | −0.023 | −0.509 | 1.122 | 0.206 | 1.329 | 1.9% |
| 200 | 1.029 | 1.236 | 0.993 | −0.168 | −0.019 | −0.409 | 0.844 | 0.242 | 1.086 | 2.5% |
| 300 | 0.819 | 0.974 | 0.793 | −0.116 | −0.014 | −0.309 | 0.579 | 0.283 | 0.862 | 3.5% |
| 400 | 0.715 | 0.843 | 0.697 | −0.091 | −0.012 | −0.257 | 0.444 | 0.307 | 0.752 | 4.5% |
| 500 | 0.652 | 0.761 | 0.642 | −0.078 | −0.012 | −0.223 | 0.361 | 0.324 | 0.685 | 5.5% |
| 600 | 0.611 | 0.705 | 0.607 | −0.069 | −0.011 | −0.199 | 0.304 | 0.337 | 0.641 | 6.5% |
| 750 | 0.571 | 0.650 | 0.574 | −0.061 | −0.011 | −0.174 | 0.245 | 0.353 | 0.598 | 8.1% |
| 900 | 0.546 | 0.614 | 0.554 | −0.055 | −0.011 | −0.156 | 0.205 | 0.366 | 0.572 | 9.6% |

At 300 K the principal values are 0.549, 0.806 and 1.23, and the terms between branches give 33% of the mean. From 300 to 600 K the mean goes as T to the power −0.43, where particles with a classical heat capacity would give −1. The value at 50 K hangs on few modes, and is the least sure.

With the heat capacity C, the mean conductivity gives the diffusivity κ/C, which sets how fast a change of temperature spreads, and the effusivity √(κC), which sets how much heat a surface takes up.

| T (K) | κ (W/(m K)) | C (MJ/(m³ K)) | Diffusivity (mm²/s) | Effusivity (W √s/(m² K)) |
| --- | --- | --- | --- | --- |
| 100 | 1.89 | 1.38 | 1.37 | 1610 |
| 300 | 0.862 | 2.40 | 0.359 | 1440 |
| 600 | 0.641 | 2.75 | 0.233 | 1330 |

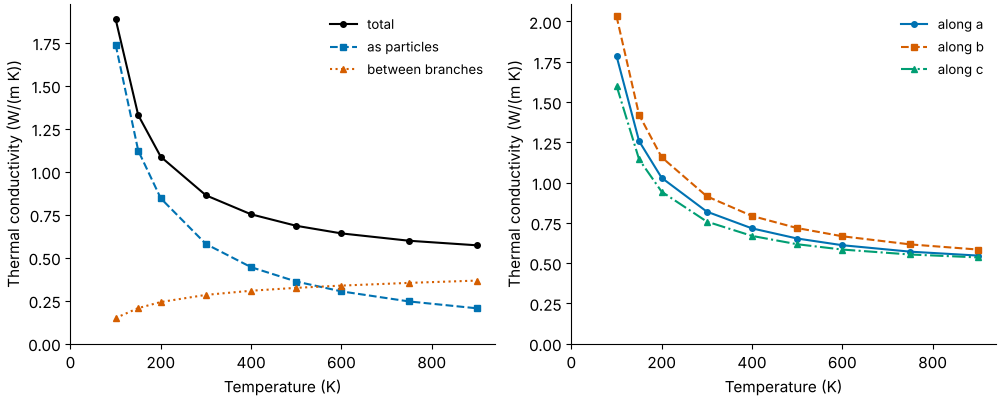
The lattice's thermal conductivity of S45, from the first run (on a mesh, with Lorentzian lines), as the mean over directions with its two parts (left), and in total along the conventional cell's axes (right).

#### Which phonons carry it

| Frequency (THz) | Particle conductivity at 300 K (mW/(m K)) |
| --- | --- |
| 0.00 to 1.14 | 437.3 |
| 1.14 to 2.29 | 62.5 |
| 2.29 to 3.43 | 15.9 |
| 3.43 to 4.57 | 6.1 |
| 4.57 to 5.71 | 7.6 |
| 5.71 to 6.86 | 6.1 |
| 6.86 to 8.00 | 2.4 |
| 8.00 to 9.14 | 0.5 |
| 9.14 to 10.29 | 0.2 |
| 10.29 to 11.43 | 0.0 |
| 11.43 to 12.57 | 1.1 |
| 12.57 to 13.71 | 2.5 |
| 13.71 to 14.86 | 2.6 |
| 14.86 to 16.00 | 1.6 |
| 16.00 to 17.14 | 0.0 |
| 17.14 to 18.29 | 0.2 |
| 18.29 to 19.43 | 17.0 |
| 19.43 to 20.57 | 8.0 |
| 20.57 to 21.72 | 5.7 |
| 21.72 to 22.86 | 1.8 |

| Mean free path up to (nm) | Share of the particle conductivity |
| --- | --- |
| 0.12 | 0.3% |
| 0.24 | 1.9% |
| 0.48 | 5.9% |
| 0.96 | 9.3% |
| 1.9 | 13.8% |
| 3.9 | 23.5% |
| 7.7 | 38.8% |
| 15 | 57.8% |
| 31 | 77.9% |

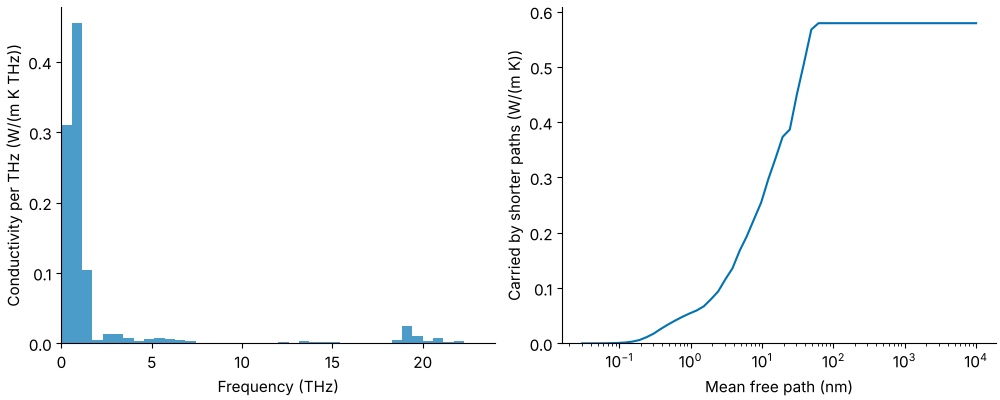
Which phonons of S45 carry the particle part of the conductivity at 300 K, by frequency (left) and accumulated over mean free path (right). Half of it comes from under 0.8 THz, and half from paths shorter than 12 nm.

Walls a distance L apart add a rate of about v/L to each mode. This is the mean conductivity with them, taking the terms between branches as unchanged, beside that of an isotopically pure crystal.

| T (K) | Large crystal | L = 10 nm | L = 30 nm | L = 100 nm | L = 1,000 nm | No isotopes |
| --- | --- | --- | --- | --- | --- | --- |
| 100 | 1.89 | 0.609 | 0.932 | 1.33 | 1.79 | 1.89 |
| 300 | 0.862 | 0.572 | 0.689 | 0.786 | 0.853 | 0.863 |
| 600 | 0.641 | 0.532 | 0.585 | 0.619 | 0.638 | 0.641 |

#### Convergence

At 300 K, as means over directions in W/(m K):

| Run | Wave vectors | Range of the constants (Å) | As particles | Between branches | Total |
| --- | --- | --- | --- | --- | --- |
| Main | 108 | 5.40 | 0.579 | 0.283 | 0.862 |
| Coarser mesh | 32 | 5.40 | 0.539 | 0.300 | 0.839 |
| Coarser mesh and shorter range | 32 | 4.43 | 0.680 | 0.299 | 0.979 |

The runs' differences give an error bar on the mean at 300 K. Where the finer mesh gives more, what a mesh misses is taken to go as its spacing.

| Source | Arithmetic | Change (W/(m K)) |
| --- | --- | --- |
| Mesh, carried on to an endless one | (0.862 − 0.839)/(∛(108/32) − 1) | 0.046 |
| Range of the constants | 0.979 − 0.839 | 0.140 |

The root of the sum of their squares is 0.147 W/(m K).

A finite mesh misses the longest sound waves, and relaxation times treat collisions that keep the crystal momentum as if they resisted the flow. Both tend to make the value too low, and leaving out four-phonon scattering and defects makes it too high.

### The polymorph's values

At 300 K the mean is 0.86 ± 0.15 W/(m K). That bar is the mean's alone, and covers the mesh and the range of the third-order constants, but those constants weren't tested against DFT for S45. It doesn't cover the harmonic supercell's size, four-phonon scattering, the shift of frequencies with temperature or defects, which may matter more.

At 300 K S45 conducts 0.819, 0.914 and 0.757 W/(m K) along its conventional axes a, b and c. Half of its particle part comes from mean free paths under 12 nm, and grains of 30 nm would bring the mean down to 0.689 W/(m K).

The formula for the coherence counts beating within one layer, chain or molecular unit as flow, even where no force joins that unit to the next. So it can overstate the conductivity across weak bonds, and with it the mean, which the bar doesn't cover. In S45 a shorter range for the third-order constants changes the value by 17%, so it isn't converged in that range. With the force constants interpolated between the supercell's own wave vectors, S45 has imaginary modes down to 0.57i THz, which are left out of any sum that meets them. At q = (−1/5, −1/10, −1/10) in the conventional cell's reciprocal axes, interpolation gives 0.57i THz, and a supercell that holds that wave vector gives 0.38 THz. So that mode is an artefact of the interpolation. False softness tends to overstate the atoms' thermal motion, and makes other values that hang on the lowest modes less sure. In S45 45% of the rms force at 600 K isn't harmonic, so its values at that temperature and above are rough. No separate long-range electric term is added to the phonons, so the splitting of longitudinal from transverse optical modes is missing at Γ and rough near it. The values are for a perfect crystal, and assume that the phase survives at each temperature.



## Powder patterns and thermal motion of polymorph S45

DFT here is VASP in r²SCAN+rVV10.

The phonons here are calculated in the learned interatomic potential that was used for the structure search.

A powder pattern is how a laboratory would recognise the phase. The lines' places follow from the cell by Bragg's law, λ = 2d sin θ, and their strengths from the structure factor F = Σ f·exp(−2π² g·U·g)·exp(2πi g·r), summed over the atoms. Here g is the reciprocal vector of length 1/d, r an atom's place, U its tensor of mean square displacements, and f its scattering strength. For X-rays f starts at the atomic number and falls with sin θ/λ, and for neutrons it's a fixed length, which doesn't grow with the atomic number. Both come from standard tables for neutral, natural atoms. The wavelength is set to λ = 1.5406 Å (copper Kα₁) throughout.

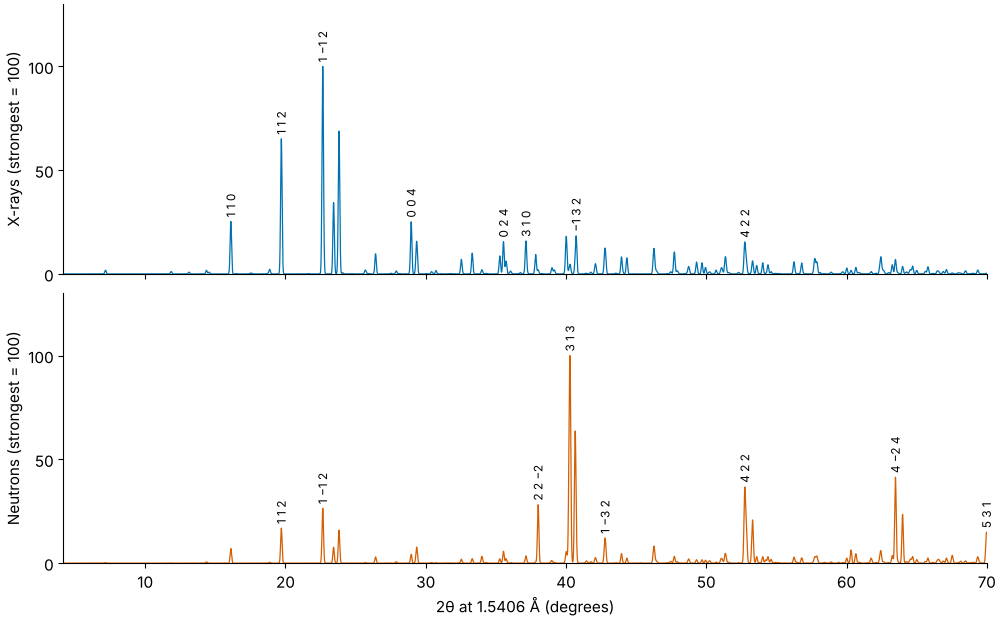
The calculated powder pattern of S45, for X-rays (top) and neutrons (bottom). Lines are given a full width of 0.12°, and some strong peaks are labelled, in the conventional cell of S45, by the reflection that adds the most at their top.

### Polymorph S45

DFT's static cell, in P1, has a = 7.392, b = 7.399 and c = 12.272 Å, with α = 83.2°, β = 83.1° and γ = 85.1°. The thermal strain comes from the learned potential's phonons in twelve strained cells. To first order it is the elastic compliance times Σ E·γ/V, where E is a mode's energy with its zero-point part, γ its Grüneisen tensor and V the volume. At 300 K that gives 2.09%, 2.09% and 1.91% along a, b and c. The cell then has a = 7.546, b = 7.553 and c = 12.505 Å, with α = 82.8°, β = 82.7° and γ = 84.7°, which is 6.0% larger in volume. The fractional coordinates are left as DFT's.

#### Thermal motion

An atom of mass m has U = Σ E·e·e*/(m·ω²), averaged over the mesh's wave vectors and summed over the branches, where E is a mode's energy with its zero-point part and e the atom's part of its eigenvector. These come from the learned potential's harmonic phonons, on a mesh of 8×8×6. A finite mesh misses a little of the longest waves' motion. At 300 K the distinct sites have the following, in Å², with B = 8π²U for the mean.

| Element and Wyckoff letter | x | y | z | Least U | Middle | Greatest | Mean U | B |
| --- | --- | --- | --- | --- | --- | --- | --- | --- |
| F a | 0.9575 | 0.5972 | 0.4981 | 0.0177 | 0.0303 | 0.0358 | 0.0279 | 2.20 |
| F a | 0.0345 | 0.1959 | 0.2088 | 0.0151 | 0.0263 | 0.0374 | 0.0263 | 2.07 |
| F a | 0.7811 | 0.6461 | 0.9061 | 0.0174 | 0.0302 | 0.0357 | 0.0278 | 2.19 |
| F a | 0.9966 | 0.3545 | 0.7978 | 0.0145 | 0.0338 | 0.0378 | 0.0287 | 2.26 |
| F a | 0.1441 | 0.2677 | 0.4044 | 0.0182 | 0.0301 | 0.0328 | 0.0270 | 2.13 |
| F a | 0.8559 | 0.4957 | 0.2983 | 0.0151 | 0.0313 | 0.0395 | 0.0286 | 2.26 |
| F a | 0.1031 | 0.4784 | 0.9943 | 0.0192 | 0.0304 | 0.0345 | 0.0280 | 2.21 |
| F a | 0.7063 | 0.5309 | 0.6959 | 0.0160 | 0.0267 | 0.0342 | 0.0256 | 2.02 |
| F a | 0.9042 | 0.7402 | 0.1073 | 0.0146 | 0.0313 | 0.0405 | 0.0288 | 2.27 |
| F a | 0.6234 | 0.4184 | 0.4941 | 0.0129 | 0.0226 | 0.0276 | 0.0210 | 1.66 |
| F a | 0.2021 | 0.5424 | 0.1985 | 0.0153 | 0.0267 | 0.0368 | 0.0263 | 2.08 |
| F a | 0.1156 | 0.8231 | 0.9138 | 0.0134 | 0.0229 | 0.0270 | 0.0211 | 1.66 |
| F a | 0.9197 | 0.1228 | 0.9968 | 0.0145 | 0.0214 | 0.0298 | 0.0219 | 1.73 |
| F a | 0.0141 | 0.8475 | 0.3060 | 0.0183 | 0.0264 | 0.0324 | 0.0257 | 2.03 |
| F a | 0.2485 | 0.3845 | 0.6054 | 0.0145 | 0.0332 | 0.0382 | 0.0286 | 2.26 |
| F a | 0.7332 | 0.4004 | 0.1033 | 0.0184 | 0.0263 | 0.0368 | 0.0272 | 2.15 |
| F a | 0.3195 | 0.6180 | 0.4084 | 0.0147 | 0.0213 | 0.0290 | 0.0216 | 1.71 |
| F a | 0.3395 | 0.5121 | 0.8012 | 0.0176 | 0.0258 | 0.0329 | 0.0254 | 2.01 |
| F a | 0.0322 | 0.7116 | 0.7079 | 0.0168 | 0.0270 | 0.0333 | 0.0257 | 2.03 |
| F a | 0.9038 | 0.2314 | 0.6004 | 0.0177 | 0.0256 | 0.0331 | 0.0255 | 2.01 |
| F a | 0.4648 | 0.0967 | 0.4967 | 0.0179 | 0.0294 | 0.0364 | 0.0279 | 2.20 |
| F a | 0.5300 | 0.7079 | 0.1941 | 0.0152 | 0.0294 | 0.0357 | 0.0268 | 2.11 |
| F a | 0.2841 | 0.1447 | 0.9075 | 0.0175 | 0.0294 | 0.0360 | 0.0277 | 2.18 |
| F a | 0.4944 | 0.8563 | 0.7965 | 0.0139 | 0.0332 | 0.0391 | 0.0287 | 2.27 |
| F a | 0.6413 | 0.7822 | 0.4060 | 0.0182 | 0.0309 | 0.0342 | 0.0278 | 2.19 |
| F a | 0.3364 | 0.9964 | 0.2997 | 0.0144 | 0.0314 | 0.0414 | 0.0290 | 2.29 |
| F a | 0.5994 | 0.9596 | 0.9991 | 0.0182 | 0.0312 | 0.0350 | 0.0282 | 2.22 |
| F a | 0.2097 | 0.0298 | 0.6965 | 0.0167 | 0.0264 | 0.0336 | 0.0256 | 2.02 |
| F a | 0.3855 | 0.2512 | 0.1069 | 0.0151 | 0.0316 | 0.0403 | 0.0290 | 2.29 |
| F a | 0.1202 | 0.9231 | 0.4908 | 0.0135 | 0.0223 | 0.0277 | 0.0212 | 1.67 |
| F a | 0.7070 | 0.0301 | 0.2103 | 0.0153 | 0.0301 | 0.0360 | 0.0272 | 2.14 |
| F a | 0.6190 | 0.3235 | 0.9111 | 0.0131 | 0.0221 | 0.0281 | 0.0211 | 1.66 |
| F a | 0.4108 | 0.6265 | 0.9931 | 0.0140 | 0.0208 | 0.0278 | 0.0209 | 1.65 |
| F a | 0.5097 | 0.3410 | 0.3020 | 0.0184 | 0.0258 | 0.0375 | 0.0272 | 2.15 |
| F a | 0.7493 | 0.8863 | 0.6051 | 0.0137 | 0.0317 | 0.0395 | 0.0283 | 2.24 |
| F a | 0.2330 | 0.8922 | 0.0935 | 0.0189 | 0.0264 | 0.0341 | 0.0265 | 2.09 |
| F a | 0.8331 | 0.1148 | 0.4089 | 0.0141 | 0.0201 | 0.0279 | 0.0207 | 1.64 |
| F a | 0.8412 | 0.0143 | 0.8026 | 0.0175 | 0.0260 | 0.0344 | 0.0260 | 2.05 |
| F a | 0.5339 | 0.2098 | 0.7109 | 0.0164 | 0.0259 | 0.0337 | 0.0253 | 2.00 |
| F a | 0.3996 | 0.7319 | 0.5990 | 0.0177 | 0.0257 | 0.0338 | 0.0258 | 2.03 |
| Sb a | 0.0915 | 0.0654 | 0.3408 | 0.0127 | 0.0137 | 0.0195 | 0.0153 | 1.21 |
| Ta a | 0.1464 | 0.6723 | 0.0689 | 0.0132 | 0.0135 | 0.0200 | 0.0156 | 1.23 |
| Bi a | 0.5960 | 0.5720 | 0.3330 | 0.0131 | 0.0138 | 0.0188 | 0.0152 | 1.20 |
| Bi a | 0.0737 | 0.0953 | 0.8360 | 0.0124 | 0.0142 | 0.0189 | 0.0152 | 1.20 |
| Bi a | 0.1689 | 0.6430 | 0.5696 | 0.0126 | 0.0143 | 0.0191 | 0.0154 | 1.21 |
| Bi a | 0.6442 | 0.1703 | 0.0720 | 0.0129 | 0.0138 | 0.0192 | 0.0153 | 1.21 |
| Bi a | 0.5697 | 0.5970 | 0.8352 | 0.0121 | 0.0138 | 0.0186 | 0.0148 | 1.17 |
| Bi a | 0.6711 | 0.1460 | 0.5719 | 0.0120 | 0.0142 | 0.0188 | 0.0150 | 1.19 |

| T (K) | Mean U of F | Mean U of Sb | Mean U of Ta | Mean U of Bi |
| --- | --- | --- | --- | --- |
| 0 | 0.0051 | 0.0015 | 0.0014 | 0.0013 |
| 100 | 0.0101 | 0.0053 | 0.0054 | 0.0052 |
| 200 | 0.0178 | 0.0103 | 0.0104 | 0.0102 |
| 300 | 0.0260 | 0.0153 | 0.0156 | 0.0152 |
| 400 | 0.0343 | 0.0204 | 0.0207 | 0.0202 |
| 600 | 0.0510 | 0.0305 | 0.0310 | 0.0302 |
| 900 | 0.0762 | 0.0457 | 0.0465 | 0.0453 |

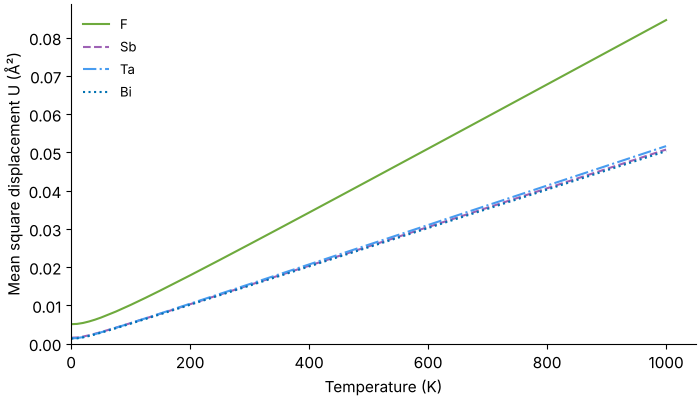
The harmonic mean square displacement along one direction in S45, averaged over directions and over each element's atoms. What remains at 0 K is zero-point motion.

#### The strongest X-ray line, worked through

For 1 1 2, d = 4.5021 Å, so 2θ = 19.70° and sin θ/λ = 0.1111 per Å. Each element's sum is over its atoms in the calculated cell of 48, and holds their phases and thermal factors.

| Element | f (electrons) | Sum, real part | Imaginary part |
| --- | --- | --- | --- |
| F | 8.15 | 0.654 | −0.467 |
| Sb | 46.56 | 0.518 | −0.833 |
| Ta | 68.02 | 0.944 | −0.265 |
| Bi | 77.61 | 4.373 | −3.301 |

Adding f times each sum gives |F| = 536.6 electrons. The line's strength is |F|² times the number of equivalent reflections, 2, times the Lorentz and polarisation factor (1 + cos²2θ)/(sin²θ·cos θ) = 65.4. Neutrons have the same form without the factor 1 + cos²2θ.

#### Lines

From 2θ = 3.1° to 70°, 162 distinct reflections reach 1% of the strongest for X-rays or for neutrons. These are the 150 strongest. Reflections that overlap are listed apart.

| h k l | d (Å) | 2θ (°) | Equivalents | X-ray F (electrons) | X-ray strength (strongest = 100) | Neutron F (fm) | Neutron strength (strongest = 100) |
| --- | --- | --- | --- | --- | --- | --- | --- |
| 0 0 1 | 12.3220 | 7.17 | 2 | 32.1 | 2.8 | 2.9 | 0.7 |
| 1 0 0 | 7.4623 | 11.85 | 2 | 37.0 | 1.3 | 2.2 | 0.2 |
| 0 0 2 | 6.1610 | 14.36 | 2 | 63.9 | 2.7 | 9.0 | 1.8 |
| 1 1 0 | 5.4995 | 16.10 | 2 | 272.7 | 39.1 | 33.3 | 19.8 |
| −1 1 1 | 4.6978 | 18.87 | 2 | 88.0 | 2.9 | 7.2 | 0.7 |
| 1 1 2 | 4.5021 | 19.70 | 2 | 536.6 | 100.0 | 62.7 | 47.4 |
| 1 −1 2 | 3.9236 | 22.64 | 2 | 555.4 | 80.2 | 64.7 | 38.5 |
| −1 1 2 | 3.9191 | 22.67 | 2 | 554.3 | 79.7 | 65.0 | 38.7 |
| 1 1 −2 | 3.7937 | 23.43 | 2 | 466.5 | 52.7 | 50.1 | 21.6 |
| 0 2 0 | 3.7354 | 23.80 | 2 | 488.4 | 55.9 | 54.0 | 24.4 |
| 2 0 0 | 3.7311 | 23.83 | 2 | 481.7 | 54.3 | 51.5 | 22.1 |
| 0 2 −1 | 3.4657 | 25.68 | 2 | 96.4 | 1.9 | 8.1 | 0.5 |
| 0 2 2 | 3.3707 | 26.42 | 2 | 193.8 | 7.1 | 23.9 | 3.9 |
| 2 0 2 | 3.3705 | 26.42 | 2 | 205.5 | 7.9 | 25.9 | 4.6 |
| 1 −1 3 | 3.1968 | 27.89 | 2 | 98.2 | 1.6 | 14.0 | 1.2 |
| 0 0 4 | 3.0805 | 28.96 | 2 | 501.0 | 38.9 | 45.8 | 12.0 |
| 0 2 −2 | 3.0427 | 29.33 | 2 | 293.2 | 13.0 | 45.9 | 11.8 |
| 2 0 −2 | 3.0383 | 29.37 | 2 | 301.6 | 13.7 | 46.2 | 11.9 |
| 0 2 3 | 2.9367 | 30.41 | 2 | 93.3 | 1.2 | 9.7 | 0.5 |
| 1 1 4 | 2.9074 | 30.73 | 2 | 136.2 | 2.5 | 10.2 | 0.5 |
| 2 2 0 | 2.7498 | 32.54 | 2 | 300.8 | 10.9 | 34.2 | 5.4 |
| 2 2 2 | 2.6875 | 33.31 | 2 | 368.0 | 15.5 | 36.9 | 6.0 |
| 1 −1 4 | 2.6360 | 33.98 | 2 | 116.3 | 1.5 | 31.8 | 4.3 |
| −1 1 4 | 2.6332 | 34.02 | 2 | 129.5 | 1.8 | 35.9 | 5.5 |
| 2 −2 0 | 2.5421 | 35.28 | 2 | 364.7 | 13.4 | 38.2 | 5.8 |
| 2 0 4 | 2.5245 | 35.53 | 2 | 348.7 | 12.1 | 46.2 | 8.4 |
| 0 2 4 | 2.5233 | 35.55 | 2 | 350.6 | 12.2 | 45.2 | 8.0 |
| 1 1 −4 | 2.5111 | 35.73 | 2 | 309.1 | 9.4 | 39.4 | 6.0 |
| 2 −2 1 | 2.4902 | 36.04 | 2 | 118.0 | 1.3 | 3.1 | 0.0 |
| 1 3 0 | 2.4198 | 37.12 | 2 | 376.6 | 12.8 | 37.6 | 5.1 |
| 3 1 0 | 2.4175 | 37.16 | 2 | 384.4 | 13.3 | 38.4 | 5.3 |
| 1 3 2 | 2.3765 | 37.83 | 2 | 290.4 | 7.3 | 12.0 | 0.5 |
| 3 1 2 | 2.3754 | 37.84 | 2 | 292.5 | 7.4 | 17.9 | 1.1 |
| 2 2 −2 | 2.3653 | 38.01 | 2 | 187.5 | 3.0 | 151.3 | 79.4 |
| 1 3 −1 | 2.3100 | 38.96 | 2 | 74.9 | 0.5 | 26.5 | 2.3 |
| 1 −3 0 | 2.3085 | 38.99 | 2 | 156.0 | 2.0 | 14.8 | 0.7 |
| 3 −1 0 | 2.3065 | 39.02 | 2 | 179.2 | 2.6 | 8.7 | 0.3 |
| −1 3 1 | 2.2985 | 39.16 | 2 | 155.1 | 1.9 | 17.0 | 0.9 |
| 0 2 −4 | 2.2528 | 39.99 | 2 | 375.1 | 10.8 | 42.5 | 5.7 |
| 2 2 4 | 2.2511 | 40.02 | 2 | 345.4 | 9.1 | 42.1 | 5.6 |
| 2 0 −4 | 2.2501 | 40.04 | 2 | 368.4 | 10.4 | 41.4 | 5.4 |
| 1 −3 1 | 2.2406 | 40.22 | 2 | 181.6 | 2.5 | 169.0 | 89.5 |
| −3 1 1 | 2.2379 | 40.27 | 2 | 116.0 | 1.0 | 158.6 | 78.6 |
| 1 3 3 | 2.2363 | 40.30 | 2 | 151.3 | 1.7 | 162.5 | 82.4 |
| 3 1 3 | 2.2358 | 40.31 | 2 | 227.2 | 3.9 | 177.2 | 98.0 |
| 1 −1 5 | 2.2186 | 40.63 | 2 | 196.9 | 2.9 | 170.3 | 89.2 |
| −1 1 5 | 2.2166 | 40.67 | 2 | 258.8 | 4.9 | 180.5 | 100.0 |
| −1 3 2 | 2.2136 | 40.73 | 2 | 415.2 | 12.7 | 44.1 | 6.0 |
| 3 −1 2 | 2.2135 | 40.73 | 2 | 408.1 | 12.3 | 40.8 | 5.1 |
| 0 2 5 | 2.1753 | 41.48 | 2 | 19.1 | 0.0 | 25.6 | 1.9 |
| −2 2 3 | 2.1604 | 41.78 | 2 | 127.0 | 1.1 | 24.9 | 1.8 |
| 1 3 −2 | 2.1457 | 42.08 | 2 | 253.7 | 4.4 | 39.9 | 4.6 |
| 3 1 −2 | 2.1434 | 42.12 | 2 | 241.5 | 4.0 | 34.9 | 3.5 |
| 1 −3 2 | 2.1133 | 42.75 | 2 | 425.5 | 12.0 | 87.1 | 21.3 |
| −3 1 2 | 2.1103 | 42.82 | 2 | 414.4 | 11.3 | 84.4 | 20.0 |
| 1 3 4 | 2.0584 | 43.95 | 2 | 315.3 | 6.2 | 50.2 | 6.7 |
| 3 1 4 | 2.0583 | 43.96 | 2 | 320.3 | 6.4 | 47.3 | 6.0 |
| 1 1 6 | 2.0415 | 44.34 | 2 | 440.9 | 11.8 | 50.2 | 6.6 |
| 2 −2 4 | 1.9618 | 46.24 | 2 | 446.2 | 11.0 | 72.8 | 13.0 |
| −2 2 4 | 1.9595 | 46.30 | 2 | 442.5 | 10.8 | 74.1 | 13.4 |
| 1 −3 3 | 1.9544 | 46.43 | 2 | 161.1 | 1.4 | 28.5 | 2.0 |
| 3 −1 4 | 1.9142 | 47.46 | 2 | 134.8 | 0.9 | 22.9 | 1.2 |
| 1 −1 6 | 1.9050 | 47.70 | 2 | 417.5 | 9.0 | 47.4 | 5.2 |
| −1 1 6 | 1.9034 | 47.74 | 2 | 410.2 | 8.7 | 43.8 | 4.5 |
| 2 2 −4 | 1.8969 | 47.92 | 2 | 194.6 | 1.9 | 26.2 | 1.6 |
| 0 4 0 | 1.8677 | 48.72 | 2 | 260.4 | 3.3 | 37.9 | 3.2 |
| 4 0 0 | 1.8656 | 48.77 | 2 | 248.5 | 3.0 | 37.0 | 3.1 |
| 0 4 2 | 1.8473 | 49.29 | 2 | 295.4 | 4.2 | 31.0 | 2.1 |
| 4 0 2 | 1.8462 | 49.32 | 2 | 313.6 | 4.7 | 35.1 | 2.7 |
| 3 3 0 | 1.8332 | 49.69 | 2 | 418.0 | 8.2 | 45.1 | 4.4 |
| 1 1 −6 | 1.8246 | 49.95 | 2 | 321.5 | 4.8 | 42.8 | 3.9 |
| 0 4 −1 | 1.8159 | 50.20 | 2 | 147.4 | 1.0 | 29.7 | 1.9 |
| 4 0 −1 | 1.8135 | 50.27 | 2 | 148.3 | 1.0 | 32.6 | 2.3 |
| 2 2 6 | 1.7992 | 50.70 | 2 | 251.9 | 2.8 | 26.5 | 1.5 |
| 1 −3 4 | 1.7878 | 51.05 | 2 | 258.6 | 3.0 | 45.6 | 4.3 |
| −3 1 4 | 1.7851 | 51.13 | 2 | 272.0 | 3.3 | 45.9 | 4.4 |
| 0 4 3 | 1.7790 | 51.31 | 2 | 150.8 | 1.0 | 29.6 | 1.8 |
| 1 3 −4 | 1.7781 | 51.34 | 2 | 390.3 | 6.6 | 56.9 | 6.6 |
| 3 1 −4 | 1.7763 | 51.40 | 2 | 393.5 | 6.7 | 55.5 | 6.3 |
| 2 4 2 | 1.7350 | 52.72 | 2 | 488.5 | 9.8 | 151.1 | 44.9 |
| 4 2 2 | 1.7341 | 52.75 | 2 | 484.7 | 9.6 | 141.5 | 39.4 |
| 0 4 −2 | 1.7329 | 52.79 | 2 | 418.6 | 7.2 | 127.0 | 31.7 |
| 4 0 −2 | 1.7304 | 52.87 | 2 | 443.2 | 8.0 | 142.0 | 39.5 |
| 0 2 −6 | 1.7181 | 53.27 | 2 | 374.8 | 5.6 | 137.2 | 36.4 |
| 2 0 −6 | 1.7165 | 53.33 | 2 | 369.4 | 5.5 | 125.2 | 30.3 |
| 3 3 4 | 1.7087 | 53.59 | 2 | 401.2 | 6.4 | 67.8 | 8.8 |
| 3 1 6 | 1.6963 | 54.02 | 2 | 323.1 | 4.1 | 45.0 | 3.8 |
| 1 3 6 | 1.6960 | 54.03 | 2 | 330.0 | 4.2 | 50.1 | 4.8 |
| 2 4 3 | 1.6901 | 54.23 | 2 | 80.2 | 0.2 | 36.3 | 2.5 |
| 4 2 3 | 1.6895 | 54.25 | 2 | 86.6 | 0.3 | 32.1 | 1.9 |
| 0 4 4 | 1.6853 | 54.40 | 2 | 305.3 | 3.6 | 53.3 | 5.3 |
| 4 0 4 | 1.6852 | 54.40 | 2 | 288.6 | 3.2 | 42.2 | 3.3 |
| 3 −3 1 | 1.6792 | 54.61 | 2 | 124.8 | 0.6 | 32.3 | 1.9 |
| −3 3 1 | 1.6786 | 54.63 | 2 | 169.7 | 1.1 | 39.3 | 2.9 |
| 3 −3 2 | 1.6345 | 56.23 | 2 | 367.1 | 4.8 | 45.0 | 3.6 |
| −3 3 2 | 1.6335 | 56.27 | 2 | 370.5 | 4.9 | 52.8 | 4.9 |
| 2 −4 0 | 1.6201 | 56.78 | 2 | 326.6 | 3.7 | 36.8 | 2.4 |
| 4 −2 0 | 1.6190 | 56.82 | 2 | 327.8 | 3.7 | 47.6 | 4.0 |
| 2 4 −2 | 1.5962 | 57.71 | 2 | 390.1 | 5.1 | 45.3 | 3.5 |
| 4 2 −2 | 1.5949 | 57.76 | 2 | 398.6 | 5.3 | 51.8 | 4.6 |
| 3 −1 6 | 1.5923 | 57.86 | 2 | 383.8 | 4.9 | 59.4 | 6.0 |
| −1 3 6 | 1.5911 | 57.91 | 2 | 374.4 | 4.7 | 50.0 | 4.2 |
| −4 2 2 | 1.5465 | 59.75 | 2 | 198.4 | 1.2 | 22.0 | 0.8 |
| 0 0 8 | 1.5402 | 60.02 | 2 | 378.2 | 4.4 | 64.3 | 6.6 |
| 4 −2 3 | 1.5334 | 60.31 | 2 | 190.9 | 1.1 | 71.0 | 8.0 |
| −2 4 3 | 1.5330 | 60.33 | 2 | 222.3 | 1.5 | 78.5 | 9.8 |
| 0 2 −7 | 1.5261 | 60.63 | 2 | 53.3 | 0.1 | 29.0 | 1.3 |
| 2 2 −6 | 1.5253 | 60.66 | 2 | 399.8 | 4.8 | 84.2 | 11.2 |
| 1 5 1 | 1.5018 | 61.72 | 2 | 116.2 | 0.4 | 40.3 | 2.5 |
| 3 3 6 | 1.5007 | 61.77 | 2 | 182.3 | 1.0 | 46.2 | 3.3 |
| 5 1 1 | 1.5004 | 61.78 | 2 | 124.8 | 0.4 | 32.2 | 1.6 |
| 1 5 0 | 1.4877 | 62.37 | 2 | 363.4 | 3.7 | 56.5 | 4.8 |
| 2 0 8 | 1.4862 | 62.44 | 2 | 385.8 | 4.2 | 64.5 | 6.3 |
| 5 1 0 | 1.4861 | 62.44 | 2 | 376.6 | 4.0 | 63.5 | 6.1 |
| 0 2 8 | 1.4854 | 62.47 | 2 | 370.1 | 3.8 | 47.3 | 3.4 |
| 1 −3 6 | 1.4833 | 62.57 | 2 | 271.5 | 2.1 | 30.3 | 1.4 |
| −3 1 6 | 1.4813 | 62.67 | 2 | 258.9 | 1.9 | 29.1 | 1.3 |
| 3 3 −4 | 1.4690 | 63.25 | 2 | 391.6 | 4.2 | 61.3 | 5.6 |
| 4 0 6 | 1.4688 | 63.26 | 2 | 233.7 | 1.5 | 38.6 | 2.2 |
| 0 4 6 | 1.4684 | 63.28 | 2 | 222.2 | 1.3 | 43.4 | 2.8 |
| 4 −2 4 | 1.4645 | 63.47 | 2 | 455.2 | 5.6 | 205.8 | 62.6 |
| −2 4 4 | 1.4638 | 63.50 | 2 | 452.7 | 5.5 | 201.0 | 59.6 |
| 1 3 −6 | 1.4616 | 63.61 | 2 | 147.5 | 0.6 | 33.1 | 1.6 |
| 3 1 −6 | 1.4604 | 63.67 | 2 | 140.2 | 0.5 | 33.3 | 1.6 |
| 2 2 8 | 1.4537 | 63.99 | 2 | 445.1 | 5.3 | 212.1 | 65.6 |
| 1 −5 0 | 1.4434 | 64.51 | 2 | 269.2 | 1.9 | 42.0 | 2.5 |
| 5 −1 0 | 1.4420 | 64.58 | 2 | 296.4 | 2.3 | 55.0 | 4.4 |
| 2 4 6 | 1.4393 | 64.71 | 2 | 335.6 | 2.9 | 62.0 | 5.5 |
| 4 2 6 | 1.4393 | 64.71 | 2 | 331.2 | 2.8 | 47.9 | 3.3 |
| −1 5 2 | 1.4339 | 64.99 | 2 | 239.0 | 1.5 | 42.6 | 2.6 |
| 5 −1 2 | 1.4331 | 65.03 | 2 | 226.4 | 1.3 | 42.4 | 2.6 |
| 1 1 −8 | 1.4215 | 65.62 | 2 | 281.9 | 2.0 | 40.0 | 2.3 |
| 1 5 4 | 1.4184 | 65.79 | 2 | 327.3 | 2.7 | 52.5 | 3.9 |
| 5 1 4 | 1.4178 | 65.82 | 2 | 331.6 | 2.8 | 43.7 | 2.7 |
| 2 −4 4 | 1.4057 | 66.46 | 2 | 282.3 | 2.0 | 48.9 | 3.3 |
| −4 2 4 | 1.4038 | 66.56 | 2 | 273.2 | 1.8 | 54.9 | 4.2 |
| 1 5 −2 | 1.4027 | 66.62 | 2 | 17.1 | 0.0 | 30.6 | 1.3 |
| 3 1 8 | 1.3979 | 66.88 | 2 | 197.6 | 0.9 | 31.8 | 1.4 |
| 4 4 2 | 1.3934 | 67.12 | 2 | 367.7 | 3.2 | 70.8 | 6.8 |
| 4 −2 5 | 1.3862 | 67.52 | 2 | 151.7 | 0.5 | 67.1 | 6.1 |
| −2 4 5 | 1.3854 | 67.56 | 2 | 109.3 | 0.3 | 64.5 | 5.6 |
| 4 4 0 | 1.3749 | 68.15 | 2 | 127.3 | 0.4 | 41.1 | 2.3 |
| 0 2 −8 | 1.3695 | 68.45 | 2 | 247.1 | 1.4 | 38.7 | 2.0 |
| 2 0 −8 | 1.3685 | 68.51 | 2 | 237.2 | 1.3 | 34.0 | 1.5 |
| 1 −3 7 | 1.3544 | 69.32 | 2 | 138.5 | 0.4 | 43.8 | 2.5 |
| −1 5 4 | 1.3540 | 69.35 | 2 | 221.8 | 1.1 | 47.9 | 3.0 |
| 5 −1 4 | 1.3539 | 69.36 | 2 | 240.4 | 1.3 | 45.7 | 2.7 |
| −3 1 7 | 1.3527 | 69.42 | 2 | 127.6 | 0.4 | 39.7 | 2.1 |
| 3 5 1 | 1.3437 | 69.96 | 2 | 84.6 | 0.2 | 129.1 | 21.5 |
| 5 3 1 | 1.3430 | 70.00 | 2 | 57.3 | 0.1 | 135.8 | 23.8 |

### Limits

As a test, six supercells were drawn from the harmonic phonons' own distribution of displacements, with zero-point motion. This is the rms force that the harmonic constants miss in them, as a share of the whole, at the first of 100, 300 and 600 K where it passes 40%. The test's supercell is smaller than the phonons', and has harmonic constants of its own. A large share need not shift an element's mean frequency much.

| T (K) | All atoms of S45 | F | Sb | Ta | Bi |
| --- | --- | --- | --- | --- | --- |
| 600 | 45% | 49% | 37% | 37% | 41% |

Texture, absorption, anomalous scattering and diffuse scattering are left out. With the force constants interpolated between the supercell's own wave vectors, S45 has imaginary modes down to 0.57i THz, which are left out of any sum that meets them. At q = (−1/5, −1/10, −1/10) in the conventional cell's reciprocal axes, interpolation gives 0.57i THz, and a supercell that holds that wave vector gives 0.38 THz. So that mode is an artefact of the interpolation. False softness tends to overstate the atoms' thermal motion, and makes other values that hang on the lowest modes less sure. In S45 45% of the rms force at 600 K isn't harmonic, so its values at that temperature and above are rough. No separate long-range electric term is added to the phonons, so the splitting of longitudinal from transverse optical modes is missing at Γ and rough near it.

## Local structure and the atoms' vibrations of polymorph S45

The phonons here are calculated in the learned interatomic potential that was used for the structure search.

Total scattering and X-ray absorption fine structure see distances between atoms, blurred by vibration. Neighbours tend to move together, so the blur is less than their separate motions would give. For two atoms joined by the unit vector d, the mean square relative displacement is σ² = d·U₁·d + d·U₂·d − 2⟨(d·u₁)(d·u₂)⟩, where U is an atom's own mean square displacement and the last term is summed over all the phonons with their phases.

### Polymorph S45

The phonons are the learned potential's, from a supercell of 3120 atoms and a mesh of 8×8×6 wave vectors. Distances are those of its static structure, with no thermal expansion.

#### Near contacts

Each row is a set of contacts that symmetry makes equal, in the first shell of its two elements. Two elements are listed if their shortest distance is within 1.25 times the larger of their nearest-neighbour distances. A shell ends at the widest gap in their distances that begins within 1.35 times the shortest. σ² is in Å². The last column is the share of the two atoms' separate motion at 300 K that their moving together removes.

| Pair | Length (Å) | In the primitive cell | σ² at 20 K | σ² at 100 K | σ² at 200 K | σ² at 300 K | σ² at 450 K | σ² at 600 K | Correlation |
| --- | --- | --- | --- | --- | --- | --- | --- | --- | --- |
| Sb–F | 1.839 | 1 | 0.0015 | 0.0015 | 0.0015 | 0.0016 | 0.0018 | 0.0021 | 96% |
| Sb–F | 1.840 | 1 | 0.0014 | 0.0015 | 0.0015 | 0.0016 | 0.0018 | 0.0021 | 95% |
| Sb–F | 1.845 | 1 | 0.0015 | 0.0015 | 0.0015 | 0.0016 | 0.0018 | 0.0022 | 94% |
| Sb–F | 1.848 | 1 | 0.0015 | 0.0015 | 0.0015 | 0.0016 | 0.0019 | 0.0022 | 95% |
| Sb–F | 1.991 | 1 | 0.0023 | 0.0023 | 0.0026 | 0.0031 | 0.0041 | 0.0052 | 89% |
| Sb–F | 2.018 | 1 | 0.0024 | 0.0025 | 0.0029 | 0.0035 | 0.0046 | 0.0059 | 88% |
| Ta–F | 1.821 | 1 | 0.0013 | 0.0013 | 0.0014 | 0.0014 | 0.0016 | 0.0019 | 95% |
| Ta–F | 1.829 | 1 | 0.0014 | 0.0014 | 0.0014 | 0.0015 | 0.0017 | 0.0020 | 95% |
| Ta–F | 1.849 | 1 | 0.0014 | 0.0014 | 0.0014 | 0.0015 | 0.0018 | 0.0021 | 96% |
| Ta–F | 1.858 | 1 | 0.0014 | 0.0014 | 0.0015 | 0.0016 | 0.0019 | 0.0022 | 96% |
| Ta–F | 2.076 | 1 | 0.0025 | 0.0026 | 0.0031 | 0.0038 | 0.0052 | 0.0066 | 86% |
| Ta–F | 2.115 | 1 | 0.0026 | 0.0028 | 0.0035 | 0.0044 | 0.0060 | 0.0077 | 85% |
| Bi–F | 1.926 | 1 | 0.0015 | 0.0015 | 0.0016 | 0.0017 | 0.0020 | 0.0024 | 95% |
| Bi–F | 1.926 | 1 | 0.0015 | 0.0015 | 0.0016 | 0.0017 | 0.0020 | 0.0024 | 95% |
| Bi–F | 1.927 | 1 | 0.0015 | 0.0015 | 0.0016 | 0.0017 | 0.0020 | 0.0024 | 95% |
| Bi–F | 1.928 | 1 | 0.0015 | 0.0015 | 0.0016 | 0.0017 | 0.0020 | 0.0024 | 95% |
| Bi–F | 1.928 | 1 | 0.0015 | 0.0015 | 0.0016 | 0.0017 | 0.0020 | 0.0024 | 95% |
| Bi–F | 1.928 | 1 | 0.0015 | 0.0015 | 0.0016 | 0.0017 | 0.0020 | 0.0024 | 95% |
| Bi–F | 1.934 | 1 | 0.0015 | 0.0016 | 0.0016 | 0.0017 | 0.0021 | 0.0025 | 95% |
| Bi–F | 1.935 | 1 | 0.0015 | 0.0015 | 0.0016 | 0.0017 | 0.0020 | 0.0024 | 95% |
| Bi–F | 1.935 | 1 | 0.0016 | 0.0016 | 0.0016 | 0.0017 | 0.0021 | 0.0025 | 95% |
| Bi–F | 1.936 | 1 | 0.0015 | 0.0015 | 0.0016 | 0.0017 | 0.0020 | 0.0024 | 95% |
| Bi–F | 1.936 | 1 | 0.0016 | 0.0016 | 0.0016 | 0.0017 | 0.0021 | 0.0025 | 95% |
| Bi–F | 1.938 | 1 | 0.0016 | 0.0016 | 0.0016 | 0.0017 | 0.0021 | 0.0025 | 95% |
| Bi–F | 1.938 | 1 | 0.0015 | 0.0015 | 0.0016 | 0.0017 | 0.0020 | 0.0024 | 94% |
| Bi–F | 1.938 | 1 | 0.0015 | 0.0015 | 0.0016 | 0.0017 | 0.0020 | 0.0024 | 94% |
| Bi–F | 1.939 | 1 | 0.0015 | 0.0015 | 0.0016 | 0.0017 | 0.0020 | 0.0024 | 94% |
| Bi–F | 1.939 | 1 | 0.0016 | 0.0016 | 0.0016 | 0.0018 | 0.0021 | 0.0025 | 95% |
| Bi–F | 1.940 | 1 | 0.0015 | 0.0015 | 0.0016 | 0.0017 | 0.0020 | 0.0024 | 94% |
| Bi–F | 1.940 | 1 | 0.0015 | 0.0016 | 0.0016 | 0.0017 | 0.0021 | 0.0025 | 95% |
| Bi–F | 1.940 | 1 | 0.0015 | 0.0015 | 0.0016 | 0.0017 | 0.0020 | 0.0024 | 94% |
| Bi–F | 1.940 | 1 | 0.0016 | 0.0016 | 0.0016 | 0.0018 | 0.0021 | 0.0025 | 95% |
| Bi–F | 1.941 | 1 | 0.0016 | 0.0016 | 0.0016 | 0.0017 | 0.0021 | 0.0025 | 94% |
| Bi–F | 1.941 | 1 | 0.0015 | 0.0015 | 0.0016 | 0.0017 | 0.0020 | 0.0025 | 94% |
| Bi–F | 1.943 | 1 | 0.0015 | 0.0016 | 0.0016 | 0.0017 | 0.0021 | 0.0025 | 94% |
| Bi–F | 1.944 | 1 | 0.0016 | 0.0016 | 0.0016 | 0.0017 | 0.0021 | 0.0025 | 94% |
| Bi–F | 2.106 | 1 | 0.0023 | 0.0024 | 0.0028 | 0.0035 | 0.0046 | 0.0059 | 87% |
| Bi–F | 2.115 | 1 | 0.0025 | 0.0026 | 0.0030 | 0.0038 | 0.0050 | 0.0064 | 86% |
| Bi–F | 2.119 | 1 | 0.0025 | 0.0026 | 0.0030 | 0.0038 | 0.0051 | 0.0065 | 86% |
| Bi–F | 2.122 | 1 | 0.0025 | 0.0026 | 0.0031 | 0.0038 | 0.0052 | 0.0066 | 87% |
| Bi–F | 2.128 | 1 | 0.0025 | 0.0026 | 0.0032 | 0.0039 | 0.0053 | 0.0068 | 86% |
| Bi–F | 2.135 | 1 | 0.0024 | 0.0026 | 0.0031 | 0.0039 | 0.0053 | 0.0068 | 86% |
| Bi–F | 2.142 | 1 | 0.0026 | 0.0027 | 0.0033 | 0.0042 | 0.0057 | 0.0073 | 86% |
| Bi–F | 2.152 | 1 | 0.0026 | 0.0028 | 0.0034 | 0.0044 | 0.0060 | 0.0077 | 86% |
| Bi–F | 2.154 | 1 | 0.0026 | 0.0028 | 0.0035 | 0.0044 | 0.0060 | 0.0077 | 84% |
| Bi–F | 2.161 | 1 | 0.0027 | 0.0029 | 0.0035 | 0.0045 | 0.0062 | 0.0080 | 83% |
| Bi–F | 2.167 | 1 | 0.0026 | 0.0028 | 0.0036 | 0.0046 | 0.0063 | 0.0081 | 83% |
| Bi–F | 2.202 | 1 | 0.0028 | 0.0031 | 0.0040 | 0.0053 | 0.0073 | 0.0095 | 82% |

Where a shell is narrow, a measurement sees its thermal σ² and the static variance of its lengths added together. By kind, and split at any gap of over 0.2 Å, these are:

| Pair | Contacts in the primitive cell | Mean length (Å) | Static variance (Å²) | Thermal σ² at 20 K (Å²) | At 300 K | Range of lengths (Å) | Range of σ² at 300 K |
| --- | --- | --- | --- | --- | --- | --- | --- |
| Sb–F | 6 | 1.897 | 0.0059 | 0.0018 | 0.0022 | 1.839 to 2.018 | 0.0016 to 0.0035 |
| Ta–F from 1.82 Å | 4 | 1.839 | 0.0002 | 0.0014 | 0.0015 | 1.821 to 1.858 | 0.0014 to 0.0016 |
| Ta–F from 2.08 Å | 2 | 2.096 | 0.0004 | 0.0025 | 0.0041 | 2.076 to 2.115 | 0.0038 to 0.0044 |
| Bi–F | 36 | 2.005 | 0.0097 | 0.0019 | 0.0025 | 1.926 to 2.202 | 0.0017 to 0.0053 |

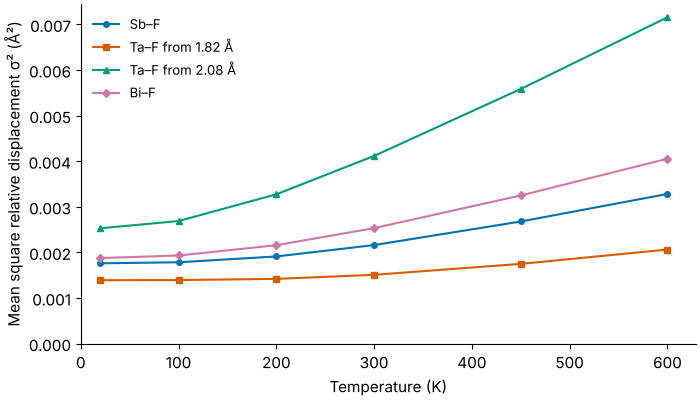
The mean σ² of each kind of near contact in S45. A stiff bond has a small value that rises slowly.

#### Pair distribution

Every pair within 13.5 Å adds a Gaussian of variance σ² at its distance. With ρᵢⱼ(r) the pairs of two elements per Å and per atom, each counted from both of its atoms, ρ the atoms per Å³ and w an element's weight, G(r) = Σ wᵢ·wⱼ·ρᵢⱼ(r)/(⟨w⟩²·r) − 4πr·ρ. Here ρ = 1/14.184. For X-rays w is taken as the atomic number, and for neutrons it is the natural element's scattering length in pymatgen's table. At 300 K, in 1/Å²:

| r (Å) | X-rays | neutrons |
| --- | --- | --- |
| 1.20 | −1.06 | −1.06 |
| 1.30 | −1.15 | −1.15 |
| 1.40 | −1.24 | −1.24 |
| 1.50 | −1.33 | −1.33 |
| 1.60 | −1.42 | −1.42 |
| 1.70 | −1.50 | −1.50 |
| 1.80 | −0.07 | −0.49 |
| 1.90 | 5.41 | 3.57 |
| 2.00 | 1.60 | 0.73 |
| 2.10 | 0.71 | 0.03 |
| 2.20 | −0.28 | −0.71 |
| 2.30 | −1.84 | −1.85 |
| 2.40 | −2.06 | −1.86 |
| 2.50 | −1.98 | −1.15 |
| 2.60 | −1.69 | 0.49 |
| 2.70 | −1.33 | 2.40 |
| 2.80 | −1.21 | 3.29 |
| 2.90 | −1.39 | 2.75 |
| 3.00 | −1.71 | 1.48 |
| 3.10 | −1.97 | 0.20 |
| 3.20 | −2.08 | −0.79 |
| 3.30 | −1.97 | −1.40 |
| 3.40 | −1.65 | −1.59 |
| 3.50 | −1.16 | −1.43 |
| 3.60 | −0.69 | −1.03 |
| 3.70 | −0.51 | −0.72 |
| 3.80 | −0.59 | −0.41 |
| 3.90 | 0.45 | −0.44 |
| 4.00 | 3.88 | −0.11 |
| 4.10 | 2.09 | −0.45 |
| 4.20 | −1.43 | −1.27 |
| 4.30 | −1.73 | −1.32 |
| 4.40 | −0.99 | −0.91 |
| 4.50 | 0.09 | −0.25 |
| 4.60 | 1.05 | 0.46 |
| 4.70 | 1.53 | 1.12 |
| 4.80 | 2.00 | 1.75 |
| 4.90 | 3.12 | 2.21 |
| 5.00 | 3.89 | 2.20 |
| 5.10 | 2.74 | 1.58 |
| 5.20 | 0.74 | 0.78 |
| 5.30 | −0.07 | 0.28 |
| 5.40 | 0.52 | 0.22 |
| 5.50 | 1.53 | 0.34 |
| 5.60 | 1.89 | 0.40 |
| 5.70 | 1.28 | 0.29 |
| 5.80 | 0.21 | −0.10 |
| 5.90 | −0.64 | −0.71 |
| 6.00 | −0.90 | −1.29 |
| 6.10 | −0.54 | −1.48 |
| 6.20 | −0.29 | −1.37 |
| 6.30 | −0.84 | −1.29 |
| 6.40 | −1.91 | −1.34 |
| 6.50 | −2.67 | −1.31 |
| 6.60 | −2.76 | −0.99 |
| 6.70 | −2.42 | −0.47 |
| 6.80 | −2.03 | −0.01 |
| 6.90 | −1.76 | 0.33 |
| 7.00 | −1.56 | 0.63 |
| 7.10 | −1.33 | 0.96 |
| 7.20 | −0.80 | 1.32 |
| 7.30 | 0.38 | 1.79 |
| 7.40 | 2.00 | 2.26 |
| 7.50 | 2.96 | 2.41 |
| 7.60 | 2.41 | 1.92 |
| 7.70 | 1.04 | 0.90 |
| 7.80 | −0.03 | −0.28 |
| 7.90 | −0.53 | −1.28 |
| 8.00 | −0.51 | −1.90 |

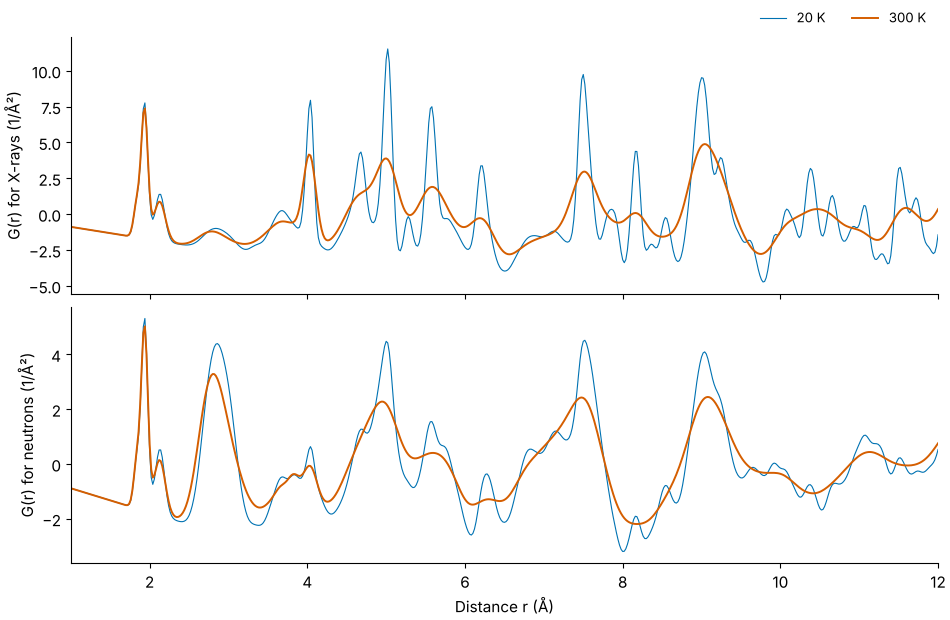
The reduced pair distribution function of S45 at 20 and 300 K, weighted for X-rays and for neutrons. The peaks' widths come from harmonic vibration alone, with no instrument's blur.

#### Kinetic energies and isotopes

An atom's kinetic energy K is half of its share of every mode's energy, and its mean force constant is its mass times its mean square angular frequency. K exceeds the classical 3kT/2 by an amount that, when hot, goes as the force constant over the mass, so among one element's sites the stiffest draws the heavy isotopes most. Modes too soft to count elsewhere are given their classical energy here. For a nominal isotope one unit heavier than the element's mean mass m, whether or not it has one, ln β = (K/kT − 3/2)/(m + 1), to first order in the mass. For the first site below at 300 K that is (48.335/25.852 − 1.5)/(19.00 + 1) = 18.49×10⁻³. Between two phases at equilibrium the difference of their 1000 ln β is the vibrational part of the fractionation, per thousand. In the heaviest elements the nucleus's size matters more.

| Element | Atoms | Nearest neighbour (Å) | K at 20 K (meV) | K at 300 K | K at 600 K | Force constant (N/m) | 1000 ln β at 300 K | At 600 K |
| --- | --- | --- | --- | --- | --- | --- | --- | --- |
| F | 1 | 1.926 | 28.415 | 48.335 | 82.769 | 162 | 18.49 | 5.04 |
| F | 1 | 1.840 | 31.219 | 50.013 | 83.768 | 195 | 21.73 | 6.01 |
| F | 1 | 1.928 | 28.348 | 48.277 | 82.732 | 161 | 18.37 | 5.01 |
| F | 1 | 1.944 | 27.956 | 48.028 | 82.583 | 156 | 17.89 | 4.86 |
| F | 1 | 1.839 | 31.410 | 50.116 | 83.822 | 196 | 21.93 | 6.06 |
| F | 1 | 1.939 | 28.069 | 48.152 | 82.661 | 159 | 18.13 | 4.94 |
| F | 1 | 1.849 | 30.767 | 50.005 | 83.777 | 195 | 21.72 | 6.02 |
| F | 1 | 1.941 | 28.107 | 48.024 | 82.579 | 156 | 17.88 | 4.86 |
| F | 1 | 1.829 | 31.704 | 50.596 | 84.137 | 207 | 22.86 | 6.36 |
| F | 1 | 2.115 | 27.433 | 46.050 | 81.351 | 116 | 14.07 | 3.67 |
| F | 1 | 1.821 | 32.022 | 50.830 | 84.292 | 212 | 23.31 | 6.51 |
| F | 1 | 2.106 | 29.103 | 46.951 | 81.847 | 132 | 15.81 | 4.15 |
| F | 1 | 2.122 | 27.574 | 46.110 | 81.383 | 117 | 14.18 | 3.70 |
| F | 1 | 1.848 | 31.578 | 49.991 | 83.722 | 193 | 21.69 | 5.96 |
| F | 1 | 1.940 | 28.049 | 48.142 | 82.655 | 159 | 18.11 | 4.93 |
| F | 1 | 1.939 | 28.599 | 48.153 | 82.637 | 158 | 18.13 | 4.91 |
| F | 1 | 2.128 | 27.689 | 46.157 | 81.408 | 118 | 14.27 | 3.73 |
| F | 1 | 1.938 | 28.889 | 48.264 | 82.700 | 160 | 18.35 | 4.97 |
| F | 1 | 1.936 | 28.245 | 48.143 | 82.652 | 159 | 18.11 | 4.93 |
| F | 1 | 1.934 | 28.989 | 48.357 | 82.757 | 162 | 18.53 | 5.03 |
| F | 1 | 1.926 | 28.422 | 48.346 | 82.774 | 162 | 18.51 | 5.05 |
| F | 1 | 1.938 | 27.974 | 48.059 | 82.608 | 157 | 17.95 | 4.89 |
| F | 1 | 1.928 | 28.348 | 48.285 | 82.738 | 161 | 18.39 | 5.01 |
| F | 1 | 1.943 | 27.980 | 48.071 | 82.610 | 157 | 17.97 | 4.89 |
| F | 1 | 1.927 | 28.370 | 48.309 | 82.752 | 162 | 18.43 | 5.03 |
| F | 1 | 1.845 | 30.976 | 49.903 | 83.696 | 192 | 21.52 | 5.94 |
| F | 1 | 1.928 | 28.306 | 48.272 | 82.730 | 161 | 18.36 | 5.00 |
| F | 1 | 1.940 | 28.232 | 48.083 | 82.613 | 157 | 18.00 | 4.89 |
| F | 1 | 1.940 | 27.953 | 48.097 | 82.629 | 158 | 18.03 | 4.91 |
| F | 1 | 2.018 | 29.236 | 46.987 | 81.860 | 132 | 15.88 | 4.16 |
| F | 1 | 1.938 | 27.914 | 48.039 | 82.596 | 157 | 17.91 | 4.87 |
| F | 1 | 2.119 | 27.578 | 46.106 | 81.381 | 117 | 14.17 | 3.70 |
| F | 1 | 2.076 | 28.989 | 46.886 | 81.811 | 130 | 15.68 | 4.12 |
| F | 1 | 1.936 | 28.727 | 48.259 | 82.701 | 160 | 18.34 | 4.98 |
| F | 1 | 1.941 | 28.108 | 48.125 | 82.641 | 158 | 18.08 | 4.92 |
| F | 1 | 1.858 | 30.949 | 49.891 | 83.686 | 192 | 21.49 | 5.93 |
| F | 1 | 1.991 | 29.413 | 47.127 | 81.941 | 134 | 16.15 | 4.24 |
| F | 1 | 1.940 | 28.790 | 48.202 | 82.662 | 159 | 18.23 | 4.94 |
| F | 1 | 1.935 | 28.278 | 48.194 | 82.684 | 160 | 18.21 | 4.96 |
| F | 1 | 1.935 | 28.901 | 48.313 | 82.731 | 161 | 18.44 | 5.01 |
| Sb | 1 | 1.839 | 22.846 | 46.342 | 81.724 | 836 | 2.38 | 0.66 |
| Ta | 1 | 1.821 | 16.671 | 43.714 | 80.273 | 810 | 1.05 | 0.29 |
| Bi | 1 | 1.927 | 14.299 | 42.526 | 79.587 | 694 | 0.69 | 0.19 |
| Bi | 1 | 1.928 | 14.471 | 42.570 | 79.607 | 701 | 0.70 | 0.19 |
| Bi | 1 | 1.926 | 14.189 | 42.510 | 79.579 | 692 | 0.69 | 0.19 |
| Bi | 1 | 1.928 | 14.339 | 42.536 | 79.590 | 695 | 0.69 | 0.19 |
| Bi | 1 | 1.928 | 14.512 | 42.573 | 79.609 | 701 | 0.70 | 0.19 |
| Bi | 1 | 1.926 | 14.178 | 42.512 | 79.581 | 692 | 0.69 | 0.19 |

### Limits

As a test, six supercells were drawn from the harmonic phonons' own distribution of displacements, with zero-point motion. This is the rms force that the harmonic constants miss in them, as a share of the whole, at the first of 100, 300 and 600 K where it passes 40%. The test's supercell is smaller than the phonons', and has harmonic constants of its own. A large share need not shift an element's mean frequency much.

| T (K) | All atoms of S45 | F | Sb | Ta | Bi |
| --- | --- | --- | --- | --- | --- |
| 600 | 45% | 49% | 37% | 37% | 41% |

The motion is harmonic, so the peaks are symmetric. These values have no error bar of their own. With the force constants interpolated between the supercell's own wave vectors, S45 has imaginary modes down to 0.57i THz, which are left out of any sum that meets them. At q = (−1/5, −1/10, −1/10) in the conventional cell's reciprocal axes, interpolation gives 0.57i THz, and a supercell that holds that wave vector gives 0.38 THz. So that mode is an artefact of the interpolation. False softness tends to overstate the atoms' thermal motion, and makes other values that hang on the lowest modes less sure. In S45 45% of the rms force at 600 K isn't harmonic, so its values at that temperature and above are rough. No separate long-range electric term is added to the phonons, so the splitting of longitudinal from transverse optical modes is missing at Γ and rough near it.

## Optical properties of TaBi6SbF40 in polymorph S45

It is one ordered structure, in space group P1.

#### Set-up

The cell has 48 atoms, and these vectors in Å, which fix the axes x, y and z and all fractional coordinates: a₁ = (7.3919, -0.0398, -0.0223); a₂ = (0.6678, 7.3692, -0.0202); a₃ = (1.5254, 1.3568, 12.1010). The ground state is that of r²SCAN+rVV10 in VASP, at 600 eV on a 3×3×2 mesh, with 410 valence electrons.

```
       N       E                     dE             d eps       ncg     rms          rms(c)
DAV:   1    -0.641601470594E+03   -0.64160E+03   -0.71155E+00  7832   0.271E+01    0.325E+01
DAV:   2    -0.641548572380E+03    0.52898E-01   -0.10141E+00  9984   0.895E+00    0.281E+01
DAV:   3    -0.641742858992E+03   -0.19429E+00   -0.98633E-01  9720   0.128E+01    0.389E+01
DAV:   4    -0.641543583227E+03    0.19928E+00   -0.59727E-01  9936   0.110E+01    0.308E+00
DAV:   5    -0.641550990208E+03   -0.74070E-02   -0.76789E-02  9512   0.132E+00    0.218E+00
DAV:   6    -0.641551367360E+03   -0.37715E-03   -0.35568E-03  9536   0.672E-01    0.557E-01
DAV:   7    -0.641551411811E+03   -0.44450E-04   -0.49974E-04  9592   0.174E-01    0.214E-01
DAV:   8    -0.641551326140E+03    0.85671E-04   -0.45112E-05  4656   0.139E-01    0.155E-01
DAV:   9    -0.641551315987E+03    0.10153E-04   -0.15900E-04  7400   0.744E-02    0.705E-02
DAV:  10    -0.641551315963E+03    0.24571E-07   -0.11560E-05  3392   0.367E-02
   1 F= -.64155132E+03 E0= -.64155132E+03  d E =-.144343E-16
```

Its density was then held while many empty bands were found on other meshes. ε₂ is the sum of the squared dipoles of all the vertical transitions at each energy, integrated by tetrahedra, and ε₁ follows from it by the Kramers–Kronig relation. This treats electrons and holes as independent, so it has no excitons, no local fields and no transitions that need a phonon. These are the optical run's main settings.

```
ENCUT = 600
NBANDS = 397
ISMEAR = -5
SIGMA = 0.03
METAGGA = R2SCAN
LUSE_VDW = True
BPARAM = 11.95
CPARAM = 0.0093
ICHARG = 11
LOPTICS = True
OMEGAMAX = 120
NEDOS = 12001
CSHIFT = 1e-06
```

#### Convergence

On the 2×2×2 mesh VASP's real part begins with the static tensor:

```
  frequency dependent      REAL DIELECTRIC FUNCTION (independent particle, no local field effects) density-density
     E(ev)        X           Y           Z          XY          YZ          ZX
    0.000000    2.854068    2.817745    2.704221    0.047614    0.056901    0.076378
```

On the 3×3×2 mesh VASP's real part begins with the static tensor:

```
  frequency dependent      REAL DIELECTRIC FUNCTION (independent particle, no local field effects) density-density
     E(ev)        X           Y           Z          XY          YZ          ZX
    0.000000    2.861335    2.821453    2.710180    0.046379    0.056521    0.078017
```

| Mesh | Distinct points | Bands | Complete to (eV) | Least direct gap (eV) | ε₁(0) along x | Along y | Along z | Mean |
| --- | --- | --- | --- | --- | --- | --- | --- | --- |
| 2×2×2 | 8 | 400 | 30.07 | 2.760 | 2.854 | 2.818 | 2.704 | 2.792 |
| 3×3×2 | 10 | 400 | 29.94 | 2.760 | 2.861 | 2.821 | 2.710 | 2.798 |

A run is complete up to its top band's lowest level, measured from the valence top. VASP rounds the number of bands up to suit its processors, so two meshes can have unlike numbers. The finer mesh is the one used from here on. As a check, the static limit was also summed directly from the dipoles at the mesh's points, as ε = 1 + (8π e²/V) Σ w r²/ΔE, where r² is the squared dipole as a mean over x, y and z, with e² = 14.400 eV Å, V = 659.92 Å³ and w each point's weight with its spins. That gives 2.788, against 2.798 from VASP. Up to 27 eV, where both runs are complete, this sum is 2.701 on the coarser mesh and 2.696 on the finer. The table shows how this sum and the oscillator strengths build up with the transitions' energy.

| Up to (eV) | ε₁(0) so far | Electrons' worth of strength |
| --- | --- | --- |
| 3 | 1.013 | 0.05 |
| 4 | 1.204 | 1.19 |
| 5 | 1.395 | 2.99 |
| 6 | 1.489 | 4.36 |
| 7 | 1.704 | 8.79 |
| 8 | 1.870 | 13.16 |
| 9 | 1.911 | 14.52 |
| 10 | 1.946 | 16.11 |
| 12 | 2.180 | 29.87 |
| 14 | 2.307 | 39.86 |
| 16 | 2.356 | 45.12 |
| 18 | 2.424 | 54.65 |
| 20 | 2.518 | 70.88 |
| 22 | 2.592 | 86.41 |
| 24 | 2.646 | 99.97 |
| 26 | 2.683 | 110.97 |
| 28 | 2.709 | 120.09 |
| 30 | 2.729 | 128.02 |
| all | 2.788 | 173.85 |

A complete set of bands would give about the cell's 410 electrons, so 236 are missing, all in transitions above 29.94 eV. One electron's strength at the energy ΔE adds (4π e² ħ²/mV)/ΔE² = 2.09 eV²/ΔE² to the static permittivity. So the permittivity here is too low, by at most 236 × 2.09/29.94² = 0.55, and by less as far as those transitions lie higher.

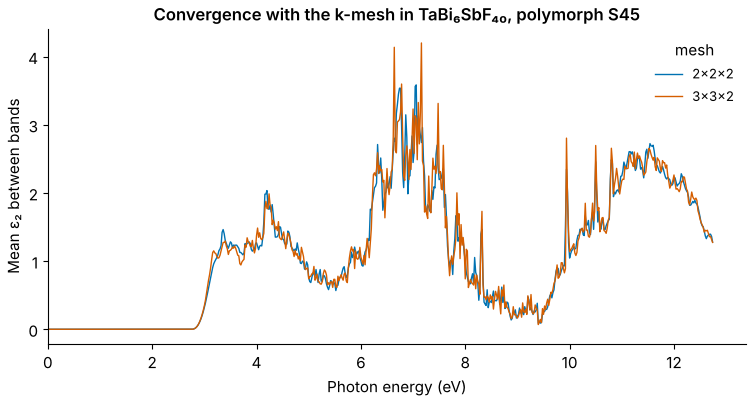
The mean ε₂ of transitions between bands on each k-mesh, as calculated, with no shift and no further smoothing.

#### The gap

The band edges were sought on the finer mesh and in a further run at the held density, at Γ and at the band edges' own points. These are VASP's levels in eV round the gap, where the edges and the least direct gap lie.

```
 k-point     1 :       0.0000    0.0000    0.0000
  band No.  band energies     occupation
    204      -2.6152      2.00000
    205      -2.5942      2.00000
    206       0.1656      0.00000
    207       0.7032      0.00000
```

So r²SCAN+rVV10 has the valence top at Γ and the conduction bottom at Γ, and its gap is 0.1656 − (-2.5942) = 2.760 eV. The least direct gap is 2.760 eV, at Γ.

A semilocal functional tends to make gaps too narrow, so the levels were calculated again in the hybrid HSE06. A gap needs fewer k-points than a spectrum does. It was run at 500 eV on a 2×2×2 mesh, with the band edges' own points added at no weight where the mesh lacks them. r²SCAN was run first with the same settings and no rVV10, to give the starting orbitals and a gap to compare with.

```
 k-point     1 :       0.0000    0.0000    0.0000
  band No.  band energies     occupation
    204      -2.6094      2.00000
    205      -2.5877      2.00000
    206       0.1811      0.00000
    207       0.7104      0.00000
```

Its gap is 0.1811 − (-2.5877) = 2.769 eV, and its least direct gap among these few points 2.769 eV. The hybrid then took these settings and cycles.

```
ENCUT = 500
NBANDS = 216
GGA = PE
LHFCALC = True
HFSCREEN = 0.20787
PRECFOCK = Fast
```

```
       N       E                     dE             d eps       ncg     rms          rms(c)
DAV:   1    -0.276414636414E+03   -0.27641E+03   -0.47451E+00  6012   0.121E+01    0.589E+01
DAV:   2    -0.276521542161E+03   -0.10691E+00   -0.87490E-01  6888   0.679E+00    0.781E+01
DAV:   3    -0.276526960508E+03   -0.54183E-02   -0.12684E-01  5520   0.205E+00    0.765E+01
DAV:   4    -0.276527432029E+03   -0.47152E-03   -0.34499E-02  5268   0.133E+00    0.687E+01
DAV:   5    -0.276527403603E+03    0.28426E-04   -0.10389E-02  4308   0.719E-01    0.581E+01
DAV:   6    -0.276527294446E+03    0.10916E-03   -0.23210E-03  2264   0.539E-01    0.460E+01
DAV:   7    -0.276527315073E+03   -0.20626E-04   -0.13257E-03  2052   0.475E-01
   1 F= -.27652732E+03 E0= -.27652732E+03  d E =-.268687E-12
```

These are its levels at every point that was run.

```
 k-point     1 :       0.0000    0.0000    0.0000
  band No.  band energies     occupation
    204      -3.7420      2.00000
    205      -3.6952      2.00000
    206       0.4575      0.00000
    207       1.0075      0.00000
 k-point     2 :       0.5000    0.0000    0.0000
  band No.  band energies     occupation
    204      -3.7550      2.00000
    205      -3.7480      2.00000
    206       0.8203      0.00000
    207       1.0242      0.00000
 k-point     3 :       0.0000    0.5000    0.0000
  band No.  band energies     occupation
    204      -3.7467      2.00000
    205      -3.7315      2.00000
    206       0.8234      0.00000
    207       1.0428      0.00000
 k-point     4 :       0.5000    0.5000    0.0000
  band No.  band energies     occupation
    204      -3.7707      2.00000
    205      -3.7406      2.00000
    206       0.9069      0.00000
    207       1.0930      0.00000
 k-point     5 :       0.0000    0.0000    0.5000
  band No.  band energies     occupation
    204      -3.7377      2.00000
    205      -3.7043      2.00000
    206       0.5845      0.00000
    207       0.8351      0.00000
 k-point     6 :       0.5000    0.0000    0.5000
  band No.  band energies     occupation
    204      -3.7564      2.00000
    205      -3.7450      2.00000
    206       0.8628      0.00000
    207       0.9966      0.00000
 k-point     7 :       0.0000    0.5000    0.5000
  band No.  band energies     occupation
    204      -3.7591      2.00000
    205      -3.7379      2.00000
    206       0.8533      0.00000
    207       1.0241      0.00000
 k-point     8 :       0.5000    0.5000    0.5000
  band No.  band energies     occupation
    204      -3.7742      2.00000
    205      -3.7407      2.00000
    206       0.9137      0.00000
    207       1.0863      0.00000
```

The valence top lies at Γ and the conduction bottom at Γ, so the gap is 0.4575 − (-3.6952) = 4.153 eV. Among these points the least direct gap is 4.153 eV, at Γ. At the same settings the hybrid thus changes the gap by +1.384 eV. Those settings, with no rVV10, a lower cutoff and fewer points, take the gap from r²SCAN+rVV10's 2.760 to 2.769 eV, which no error bar here covers. Against the gap of the spectrum's own bands, HSE06's lies 4.1527 − 2.7598 = 1.3929 eV higher. Moving all their empty levels up by that puts their least direct gap at 2.760 + 1.393 = 4.15 eV.

For an error bar both were run again on a 2×2×1 mesh. First r²SCAN, then HSE06:

```
 k-point     1 :       0.0000    0.0000    0.0000
  band No.  band energies     occupation
    204      -2.6091      2.00000
    205      -2.5878      2.00000
    206       0.1809      0.00000
    207       0.7104      0.00000
```

```
 k-point     1 :       0.0000    0.0000    0.0000
  band No.  band energies     occupation
    204      -3.7419      2.00000
    205      -3.6953      2.00000
    206       0.4583      0.00000
    207       1.0075      0.00000
```

Here the gaps are 0.1809 − (-2.5878) = 2.769 eV and 0.4583 − (-3.6953) = 4.154 eV, so the hybrid's change is +1.385 eV. HSE06's gaps on the two meshes differ by |4.1527 − 4.1536| = 0.0009 eV.

Spin–orbit coupling was left out, since no p, d or f shell of arsenic or a heavier element makes up 5% of either band edge.

#### Which transitions are allowed

A transition's oscillator strength along an axis is f = ΔE |r|² / (ħ²/2m), with r the dipole between its two states, read from VASP's file WAVEDER. It is added up over degenerate levels, for one spin. ħ²/2m is 3.810 eV Å². Here and below, physical constants are CODATA's. V1 is the highest filled band and C1 the lowest empty one. Here a transition counts as allowed if f reaches 0.05 along some axis, as forbidden if it stays under 0.001, and as weak in between. These are the lowest at the points of the further run, among those from at most the 11 highest filled bands to at most the 7 lowest empty ones, with r²SCAN+rVV10's own energies.

At Γ:

| ΔE (eV) | From | To | r² along x, y, z (Å²) | f along x | f along y | f along z | Kind |
| --- | --- | --- | --- | --- | --- | --- | --- |
| 2.760 | V1 (F p 97%) | C1 (F p 55% and Bi s 35%) | 0.1264, 0.1347, 0.0431 | 0.0915 | 0.0976 | 0.0312 | allowed |
| 2.781 | V2 (F p 98%) | C1 (F p 55% and Bi s 35%) | 0.0196, 0.0615, 0.0010 | 0.0143 | 0.0449 | 0.0008 | weak |
| 2.798 | V3 (F p 99%) | C1 (F p 55% and Bi s 35%) | 0.0075, 0.0265, 0.0083 | 0.0055 | 0.0194 | 0.0061 | weak |
| 2.817 | V4 (F p 99%) | C1 (F p 55% and Bi s 35%) | 0.0026, 0.0041, 0.0001 | 0.0019 | 0.0030 | 0.0001 | weak |
| 2.821 | V5 (F p 98%) | C1 (F p 55% and Bi s 35%) | 0.0186, 0.0020, 0.0002 | 0.0138 | 0.0015 | 0.0001 | weak |
| 2.852 | V6 (F p 98%) | C1 (F p 55% and Bi s 35%) | 0.0119, 0.0085, 0.1483 | 0.0089 | 0.0064 | 0.1110 | allowed |
| 2.879 | V7 (F p 98%) | C1 (F p 55% and Bi s 35%) | 0.0023, 0.0000, 0.0126 | 0.0018 | 0.0000 | 0.0095 | weak |
| 2.883 | V8 (F p 97%) | C1 (F p 55% and Bi s 35%) | 0.1152, 0.0355, 0.1643 | 0.0872 | 0.0268 | 0.1243 | allowed |
| 2.899 | V9 (F p 98%) | C1 (F p 55% and Bi s 35%) | 0.0052, 0.0028, 0.1510 | 0.0039 | 0.0021 | 0.1149 | allowed |
| 2.911 | V10 (F p 97%) | C1 (F p 55% and Bi s 35%) | 0.0675, 0.1302, 0.0802 | 0.0516 | 0.0995 | 0.0613 | allowed |
| 2.922 | V11 (F p 98%) | C1 (F p 55% and Bi s 35%) | 0.0004, 0.0089, 0.0131 | 0.0003 | 0.0068 | 0.0101 | weak |
| 3.297 | V1 (F p 97%) | C2 (F p 57% and Bi s 35%) | 0.0069, 0.0045, 0.0003 | 0.0060 | 0.0039 | 0.0002 | weak |

The lowest transition, at Γ, goes from F p 97% to F p 55% and Bi s 35%. It is allowed, with f = 0.098 along y.

#### The spectrum

These are rows of VASP's imaginary part, every 0.1 eV and then every 0.5, on the 3×3×2 mesh, from just under the gap, before any shift.

```
  frequency dependent IMAGINARY DIELECTRIC FUNCTION (independent particle, no local field effects) density-density
     E(ev)      X         Y         Z        XY        YZ        ZX
    2.500000    0.000000    0.000000    0.000000    0.000000    0.000000    0.000000
    2.600000    0.000000    0.000000    0.000000    0.000000    0.000000    0.000000
    2.700000    0.000000    0.000000    0.000000    0.000000    0.000000    0.000000
    2.800000    0.006253    0.007842    0.001739    0.005869   -0.002755   -0.002867
    2.900000    0.095444    0.134700    0.050552    0.082090   -0.042397   -0.040867
    3.000000    0.305619    0.397840    0.332049    0.133764   -0.092248   -0.076434
    3.100000    0.640962    0.815007    0.934228    0.015822   -0.130770   -0.059076
    3.200000    0.881215    0.922008    1.550265   -0.131191   -0.065991    0.088168
    3.300000    1.299845    0.935522    1.014634   -0.175610   -0.141059    0.267795
    3.400000    1.353678    1.107481    1.440207   -0.156442   -0.102716    0.146193
    3.500000    0.974856    1.338128    1.056187    0.050553   -0.057398   -0.152980
    3.600000    0.950227    1.419954    1.243753    0.169143   -0.043932   -0.114180
    3.700000    0.947564    0.937566    0.969714    0.225306    0.019729   -0.082288
    3.800000    1.290399    1.222433    0.975955    0.311300    0.054429    0.042889
    3.900000    1.102079    1.367080    1.244183    0.309750   -0.035348   -0.121338
    4.000000    1.263126    1.754101    1.124228    0.138358    0.073534    0.152485
    4.100000    1.334367    1.441939    1.070358    0.178272    0.222013    0.016472
    4.200000    2.060884    2.268367    1.276803   -0.256634    0.402160    0.279065
    4.300000    1.456049    1.377744    1.383435   -0.016351    0.027745   -0.112826
    4.400000    1.862395    1.343972    1.177509    0.007583   -0.114095    0.052035
    4.500000    1.451943    1.273205    1.193851    0.047341    0.151671    0.078136
    4.600000    1.747543    1.322844    1.229826    0.005358   -0.138039    0.054974
    4.700000    1.107636    1.173528    1.179452   -0.095917   -0.037465    0.170006
    4.800000    0.937836    0.924191    1.010137   -0.134465    0.094359    0.027149
    4.900000    1.144293    0.948384    1.091378   -0.054846    0.094359    0.058466
    5.000000    0.598597    0.630116    1.005738   -0.076719    0.033999    0.029141
    5.100000    1.128277    0.868359    1.014513   -0.080577    0.005543   -0.105102
    5.200000    0.788281    0.647764    0.836553    0.006864    0.087866   -0.035086
    5.300000    0.695271    0.674465    1.169981   -0.043695    0.085349   -0.015143
    5.400000    0.565663    0.658457    0.787116    0.031983    0.137080   -0.004123
    5.500000    0.773906    0.606530    0.802480   -0.113186    0.055207    0.002908
    5.600000    0.960904    0.638369    0.717265   -0.151771   -0.013009    0.104371
    5.700000    0.795900    0.779788    0.745791   -0.135360    0.031280    0.313041
    5.800000    0.960202    0.929564    1.489180   -0.130502    0.436830    0.199772
    5.900000    1.300809    1.080012    1.218007   -0.135820    0.257285    0.539881
    6.000000    1.226688    1.017685    0.842499   -0.110717    0.227963    0.391833
    6.100000    1.324032    1.456175    0.765906   -0.186905    0.118795    0.334752
    6.200000    1.383162    2.112069    0.971826    0.196514    0.469198    0.314325
    6.300000    2.503585    3.176216    1.178680    0.536474    0.693941    0.609928
    6.400000    2.623957    2.498665    1.399292    1.017156    0.966239    0.801402
    6.500000    3.068122    3.067876    1.279643    1.577222    0.704336    0.659225
    6.600000    3.181813    1.886951    1.631498    1.127266    0.303630    0.920368
    6.700000    5.705748    1.577141    1.964748    0.547256    0.420026    1.141375
    6.800000    4.927400    1.674376    1.686978    0.688953    0.306605    0.910356
    6.900000    3.596901    1.624778    2.539037    0.713272   -0.246614    0.456660
    7.000000    5.023893    2.301430    2.212141    1.850323    0.330421    0.665758
    7.100000    3.008935    2.684826    4.552338    0.732782   -0.911602   -1.032903
    7.200000    2.281704    4.552584    1.420904    0.434779    0.320154    0.016937
    7.300000    2.526009    3.500080    1.452442   -0.440830    0.590865    0.220142
    7.400000    1.616011    3.830964    2.090230   -0.359899    0.635436   -0.358735
    7.500000    1.230309    3.089174    1.899166   -0.545255   -0.141483   -0.288076
    7.600000    0.841860    1.996153    3.259132   -0.245419   -1.538541   -0.112973
    7.700000    0.585887    0.952033    0.496080    0.158494   -0.052510   -0.013851
    7.800000    0.638791    1.871924    0.966331   -0.050588    0.404851   -0.054535
    7.900000    1.363924    1.094051    0.637589   -0.496991    0.279244   -0.032759
    8.000000    0.294101    0.507867    0.866121    0.126283    0.156523    0.230261
    8.100000    1.095681    0.713395    0.617602   -0.381284    0.025113    0.148493
    8.200000    0.563506    0.726373    0.404936   -0.135584   -0.179398    0.084521
    8.300000    0.994019    1.105910    1.411276   -0.099492    0.421299    0.139707
    8.400000    0.387217    0.592119    0.492370    0.085499    0.082556    0.296718
    8.500000    0.312885    0.281768    0.596865   -0.102942   -0.114193    0.052188
    8.600000    0.436778    0.210714    0.675116   -0.002099   -0.102165   -0.270841
    8.700000    0.950670    0.275992    0.942347   -0.231416   -0.216879   -0.414179
    8.800000    0.478571    0.228162    0.368921   -0.217359   -0.156594    0.042328
    8.900000    0.204837    0.108782    0.093129   -0.112383   -0.046736    0.072984
    9.000000    0.189851    0.103659    0.171317   -0.064428   -0.010189   -0.026787
    9.100000    0.660818    0.304231    0.359705   -0.081005   -0.008564   -0.150047
    9.200000    0.314457    0.201382    0.920099   -0.014042    0.106553   -0.044013
    9.300000    0.257417    0.126582    0.256587   -0.012549   -0.008620    0.109257
    9.400000    0.041808    0.030405    0.086351   -0.016845   -0.018435    0.001988
    9.500000    0.173125    0.139285    0.129249   -0.030838    0.025542    0.037654
    9.600000    0.341856    0.420173    0.229855   -0.126568    0.032959    0.129612
    9.700000    0.485876    1.339043    0.267409    0.025889    0.279993    0.082542
    9.800000    0.711194    1.099666    0.546282   -0.022670    0.244112    0.163048
    9.900000    0.720302    0.809989    0.792535   -0.201265    0.324325    0.195712
   10.000000    0.934863    1.390484    0.939180   -0.261998    0.312887    0.224289
   10.100000    1.088240    1.335318    0.910023   -0.178699    0.256550    0.248698
   10.200000    1.535362    1.643406    1.057911   -0.075352    0.159031    0.149978
   10.300000    2.054246    2.867249    1.276124    0.344397    0.416326    0.180308
   10.400000    1.620768    1.572448    1.128547   -0.200364    0.000613   -0.016734
   10.500000    2.841975    1.471013    4.439221   -0.254951    0.012031   -1.899165
   10.600000    1.620644    1.504944    1.440914   -0.184001   -0.139650   -0.128905
   10.700000    1.379053    1.374311    1.425674   -0.350912   -0.175644   -0.211209
   10.800000    3.107494    1.717777    2.601288   -1.028502   -0.646633    0.786159
   10.900000    2.184519    2.257952    2.820071   -0.716297   -0.119058   -0.352004
   11.000000    1.945653    2.013994    2.563576   -0.533866   -0.133493   -0.319198
   11.100000    2.072964    2.549801    2.497863   -0.746151   -0.141978   -0.235757
   11.200000    2.024318    2.632109    2.562083   -0.703787   -0.272067   -0.368620
   11.300000    2.148998    2.465778    3.245646   -0.540179   -0.285897   -0.397858
   11.400000    2.111747    2.220005    2.767597   -0.429649    0.082592   -0.362664
   11.500000    2.354017    2.554789    2.915807   -0.288745    0.018546   -0.049296
   11.600000    2.292608    2.165037    2.858600    0.035217   -0.122008   -0.034281
   11.700000    2.326211    2.351180    2.692894    0.018360   -0.178061   -0.046491
   11.800000    2.386879    2.396845    2.424786    0.159761   -0.138178    0.135694
   11.900000    2.199677    2.154668    2.121868    0.211945    0.067719    0.149405
   12.000000    2.366198    2.335963    1.950964    0.260664    0.056903    0.248465
   12.100000    2.179295    1.958190    1.826812    0.374948    0.295161    0.401541
   12.200000    2.526834    2.129343    1.931574    0.475469    0.163647    0.443248
   12.300000    1.913557    1.871346    1.690889    0.428042    0.240180    0.359693
   12.400000    1.830437    2.197170    1.724418    0.260575    0.355957    0.243677
   12.500000    1.600649    1.617938    1.596943    0.157143    0.181077    0.042692
   12.600000    1.610150    1.359052    1.439599    0.151721    0.111599   -0.016963
   12.700000    1.447069    1.307757    1.399086    0.147512    0.093073    0.133411
   13.000000    1.175721    1.267532    1.192798    0.045258    0.105368   -0.015274
   13.500000    0.857575    0.795313    0.880915   -0.015678   -0.173217    0.002159
   14.000000    0.759798    0.660049    0.821637   -0.091250   -0.129565   -0.111076
   14.500000    0.671039    0.447050    0.845118   -0.011868   -0.138401   -0.142331
   15.000000    0.547580    0.521226    0.579714   -0.044545   -0.024153   -0.042046
   15.500000    0.556390    0.581204    0.541410   -0.022358   -0.060060   -0.014406
   16.000000    0.663492    0.640783    0.631471    0.010608   -0.063742   -0.033207
   16.500000    0.765139    0.740258    0.816533   -0.053431   -0.012041   -0.053482
   17.000000    0.828483    0.885671    0.846399    0.049510   -0.001614    0.015250
   17.500000    0.972455    1.000267    1.087712    0.028880   -0.064241   -0.099509
   18.000000    1.166058    1.139050    1.117723   -0.027337   -0.055884   -0.122927
   18.500000    1.415815    1.349368    1.751268    0.072694   -0.156134   -0.185897
   19.000000    1.453709    1.474705    1.575787   -0.022305    0.085565    0.001244
   19.500000    1.373015    1.345755    1.355489   -0.060458    0.050996    0.106160
   20.000000    1.302312    1.197359    1.321256    0.013748    0.058739    0.030267
   20.500000    1.211610    1.248556    1.301952   -0.008905    0.038394    0.071056
   21.000000    1.248262    1.302868    1.216725    0.001192   -0.017900    0.011696
   21.500000    1.151231    1.082580    1.314446   -0.047928    0.009915    0.008155
   22.000000    1.019010    1.040822    1.014459    0.040561   -0.008309    0.016878
   22.500000    0.999333    0.981632    1.018471    0.109921   -0.038110   -0.065941
   23.000000    1.032891    1.010388    0.887934    0.100956   -0.078586   -0.076196
   23.500000    0.960067    0.960421    0.908580    0.112287   -0.025498    0.001331
```

Every transition under 30 eV was moved up by the 1.393 eV that brings the gap to HSE06's, with its dipole kept, and ε₁ was found again. That takes the mean static permittivity from 2.80 to 2.53, with principal values from 2.43 to 2.64.

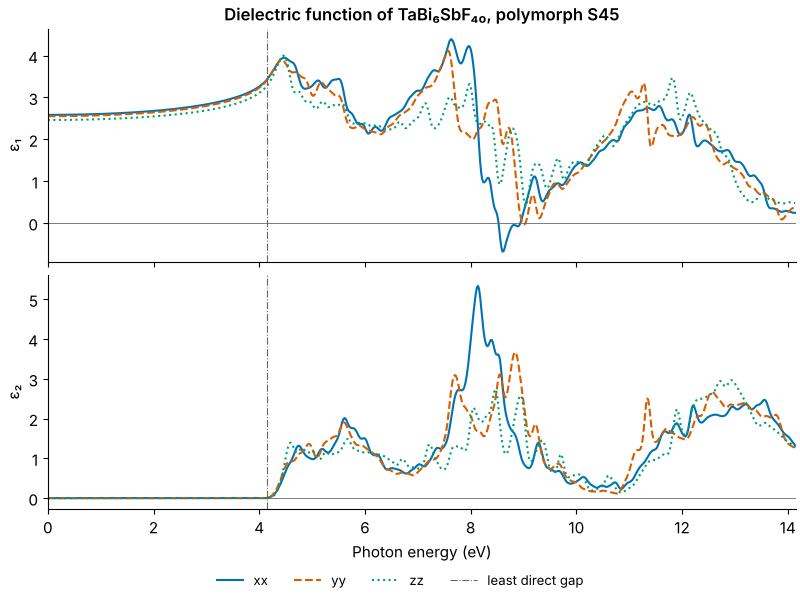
The real (top) and imaginary (bottom) diagonal parts of the dielectric tensor from independent transitions in r²SCAN+rVV10, moved up by 1.39 eV to HSE06's gap, smoothed by 0.05 eV.

The table gives the tensor that results, in the axes above, each value as a mean over 0.02 eV. The complex index is n + ik = √ε, the absorption coefficient is α = 4πk/λ, and the reflectance face on is |(√ε − 1)/(√ε + 1)|². In the table n, k and α are those of the mean of the tensor's diagonal, and R is the mean over its three principal polarisations.

| Energy (eV) | ε₁ xx | ε₁ yy | ε₁ zz | ε₁ xy | ε₁ xz | ε₁ yz | ε₂ xx | ε₂ yy | ε₂ zz | ε₂ xy | ε₂ xz | ε₂ yz | n | k | α (1/µm) | R (%) |
| --- | --- | --- | --- | --- | --- | --- | --- | --- | --- | --- | --- | --- | --- | --- | --- | --- |
| 0.0 | 2.58 | 2.55 | 2.46 | 0.04 | 0.06 | 0.05 | 0.00 | 0.00 | 0.00 | 0.00 | 0.00 | 0.00 | 1.591 | 0.000 | 0.00 | 5.2 |
| 0.5 | 2.59 | 2.56 | 2.47 | 0.04 | 0.06 | 0.05 | 0.00 | 0.00 | 0.00 | 0.00 | 0.00 | 0.00 | 1.593 | 0.000 | 0.00 | 5.2 |
| 1.0 | 2.61 | 2.57 | 2.48 | 0.04 | 0.06 | 0.05 | 0.00 | 0.00 | 0.00 | 0.00 | 0.00 | 0.00 | 1.598 | 0.000 | 0.00 | 5.3 |
| 1.5 | 2.63 | 2.60 | 2.51 | 0.04 | 0.07 | 0.05 | 0.00 | 0.00 | 0.00 | 0.00 | 0.00 | 0.00 | 1.607 | 0.000 | 0.00 | 5.4 |
| 2.0 | 2.68 | 2.64 | 2.55 | 0.04 | 0.07 | 0.05 | 0.00 | 0.00 | 0.00 | 0.00 | 0.00 | 0.00 | 1.620 | 0.000 | 0.00 | 5.6 |
| 2.5 | 2.74 | 2.71 | 2.60 | 0.04 | 0.07 | 0.05 | 0.00 | 0.00 | 0.00 | 0.00 | 0.00 | 0.00 | 1.638 | 0.000 | 0.00 | 5.9 |
| 3.0 | 2.84 | 2.80 | 2.69 | 0.05 | 0.08 | 0.05 | 0.00 | 0.00 | 0.00 | 0.00 | 0.00 | 0.00 | 1.666 | 0.000 | 0.00 | 6.2 |
| 3.2 | 2.89 | 2.85 | 2.74 | 0.05 | 0.08 | 0.05 | 0.00 | 0.00 | 0.00 | 0.00 | 0.00 | 0.00 | 1.680 | 0.000 | 0.00 | 6.4 |
| 3.3 | 2.91 | 2.88 | 2.76 | 0.05 | 0.08 | 0.05 | 0.00 | 0.00 | 0.00 | 0.00 | 0.00 | 0.00 | 1.689 | 0.000 | 0.00 | 6.6 |
| 3.4 | 2.95 | 2.91 | 2.80 | 0.05 | 0.08 | 0.05 | 0.00 | 0.00 | 0.00 | 0.00 | 0.00 | 0.00 | 1.698 | 0.000 | 0.00 | 6.7 |
| 3.5 | 2.98 | 2.94 | 2.83 | 0.05 | 0.08 | 0.05 | 0.00 | 0.00 | 0.00 | 0.00 | 0.00 | 0.00 | 1.708 | 0.000 | 0.00 | 6.8 |
| 3.6 | 3.02 | 2.98 | 2.87 | 0.06 | 0.08 | 0.05 | 0.00 | 0.00 | 0.00 | 0.00 | 0.00 | 0.00 | 1.720 | 0.000 | 0.00 | 7.0 |
| 3.7 | 3.07 | 3.03 | 2.91 | 0.06 | 0.08 | 0.05 | 0.00 | 0.00 | 0.00 | 0.00 | 0.00 | 0.00 | 1.733 | 0.000 | 0.00 | 7.2 |
| 3.8 | 3.12 | 3.08 | 2.96 | 0.06 | 0.09 | 0.05 | 0.00 | 0.00 | 0.00 | 0.00 | 0.00 | 0.00 | 1.748 | 0.000 | 0.00 | 7.4 |
| 3.9 | 3.18 | 3.15 | 3.03 | 0.07 | 0.09 | 0.05 | 0.00 | 0.00 | 0.00 | 0.00 | 0.00 | 0.00 | 1.766 | 0.000 | 0.00 | 7.7 |
| 4.0 | 3.26 | 3.23 | 3.10 | 0.07 | 0.09 | 0.04 | 0.00 | 0.00 | 0.00 | 0.00 | 0.00 | 0.00 | 1.788 | 0.000 | 0.00 | 8.0 |
| 4.1 | 3.36 | 3.33 | 3.21 | 0.08 | 0.09 | 0.04 | 0.00 | 0.00 | 0.00 | 0.00 | 0.00 | 0.00 | 1.817 | 0.000 | 0.00 | 8.4 |
| 4.2 | 3.51 | 3.51 | 3.36 | 0.11 | 0.07 | 0.02 | 0.01 | 0.01 | 0.00 | 0.01 | 0.00 | 0.00 | 1.860 | 0.002 | 0.09 | 9.0 |
| 4.3 | 3.72 | 3.74 | 3.62 | 0.12 | 0.07 | 0.00 | 0.11 | 0.15 | 0.06 | 0.09 | -0.04 | -0.05 | 1.923 | 0.028 | 1.21 | 10.0 |
| 4.4 | 3.92 | 3.92 | 3.95 | 0.01 | 0.13 | 0.02 | 0.33 | 0.42 | 0.37 | 0.13 | -0.08 | -0.09 | 1.984 | 0.094 | 4.19 | 11.0 |
| 4.5 | 3.98 | 3.83 | 4.06 | -0.09 | 0.22 | 0.08 | 0.67 | 0.83 | 1.00 | 0.01 | -0.05 | -0.13 | 2.000 | 0.209 | 9.53 | 11.6 |
| 4.6 | 3.81 | 3.55 | 3.31 | -0.03 | 0.29 | 0.14 | 0.89 | 0.92 | 1.54 | -0.13 | 0.11 | -0.06 | 1.909 | 0.293 | 13.64 | 10.7 |
| 4.7 | 3.79 | 3.68 | 3.08 | 0.16 | 0.03 | 0.11 | 1.34 | 0.98 | 1.01 | -0.16 | 0.24 | -0.14 | 1.898 | 0.292 | 13.89 | 10.5 |
| 4.8 | 3.22 | 3.42 | 3.04 | 0.21 | -0.14 | 0.26 | 1.28 | 1.12 | 1.40 | -0.15 | 0.10 | -0.08 | 1.829 | 0.347 | 16.88 | 10.1 |
| 4.9 | 3.25 | 3.45 | 2.88 | 0.34 | 0.10 | 0.20 | 1.04 | 1.36 | 1.10 | 0.10 | -0.13 | -0.05 | 1.816 | 0.321 | 15.94 | 9.6 |
| 5.0 | 3.27 | 2.88 | 2.90 | 0.20 | 0.11 | 0.10 | 0.96 | 1.27 | 1.28 | 0.15 | -0.13 | -0.07 | 1.769 | 0.331 | 16.77 | 9.1 |
| 5.1 | 3.49 | 3.22 | 2.68 | 0.27 | 0.32 | 0.25 | 1.02 | 0.93 | 0.92 | 0.25 | -0.04 | 0.01 | 1.789 | 0.268 | 13.85 | 8.8 |
| 5.2 | 3.21 | 3.41 | 3.03 | 0.02 | 0.19 | 0.09 | 1.33 | 1.39 | 1.04 | 0.34 | 0.08 | 0.00 | 1.826 | 0.343 | 18.08 | 9.9 |
| 5.3 | 3.31 | 3.26 | 2.66 | -0.09 | 0.25 | 0.21 | 1.13 | 1.45 | 1.16 | 0.31 | -0.11 | -0.04 | 1.788 | 0.348 | 18.71 | 9.5 |
| 5.4 | 3.52 | 3.15 | 2.89 | -0.18 | 0.22 | 0.27 | 1.33 | 1.72 | 1.19 | 0.14 | 0.15 | 0.05 | 1.826 | 0.387 | 21.19 | 10.2 |
| 5.5 | 3.42 | 3.09 | 2.80 | -0.20 | 0.22 | 0.15 | 1.40 | 1.48 | 1.09 | 0.10 | 0.02 | 0.21 | 1.799 | 0.368 | 20.53 | 9.7 |
| 5.6 | 3.14 | 2.63 | 2.88 | -0.14 | 0.10 | 0.03 | 2.05 | 2.00 | 1.26 | -0.17 | 0.31 | 0.26 | 1.770 | 0.500 | 28.38 | 10.7 |
| 5.7 | 2.69 | 2.27 | 2.35 | 0.09 | 0.08 | 0.08 | 1.64 | 1.56 | 1.48 | -0.05 | -0.08 | 0.06 | 1.632 | 0.477 | 27.58 | 8.8 |
| 5.8 | 2.55 | 2.26 | 2.40 | 0.00 | 0.09 | 0.13 | 1.87 | 1.35 | 1.26 | 0.01 | -0.01 | -0.02 | 1.618 | 0.462 | 27.13 | 8.4 |
| 5.9 | 2.29 | 2.42 | 2.45 | 0.02 | 0.07 | 0.04 | 1.46 | 1.41 | 1.32 | 0.08 | 0.00 | 0.20 | 1.605 | 0.435 | 26.02 | 8.0 |
| 6.0 | 2.35 | 2.25 | 2.41 | -0.17 | 0.24 | 0.00 | 1.74 | 1.30 | 1.16 | 0.02 | 0.12 | -0.13 | 1.591 | 0.440 | 26.78 | 7.9 |
| 6.1 | 2.13 | 2.24 | 2.29 | 0.04 | 0.04 | 0.17 | 1.04 | 1.18 | 1.13 | -0.07 | 0.13 | -0.05 | 1.534 | 0.363 | 22.46 | 6.4 |
| 6.2 | 2.35 | 2.21 | 2.26 | 0.04 | 0.14 | 0.15 | 1.08 | 1.06 | 0.99 | -0.19 | 0.05 | 0.05 | 1.544 | 0.338 | 21.27 | 6.3 |
| 6.3 | 2.09 | 2.03 | 2.25 | 0.13 | -0.03 | 0.18 | 1.03 | 0.92 | 1.10 | -0.08 | 0.04 | 0.09 | 1.496 | 0.340 | 21.73 | 5.7 |
| 6.4 | 2.36 | 2.19 | 2.25 | 0.17 | 0.03 | 0.23 | 0.63 | 0.64 | 0.99 | -0.05 | 0.00 | 0.06 | 1.526 | 0.246 | 15.98 | 5.3 |
| 6.5 | 2.48 | 2.27 | 2.26 | 0.17 | 0.09 | 0.22 | 0.86 | 0.73 | 0.96 | -0.05 | -0.09 | 0.05 | 1.553 | 0.274 | 18.03 | 5.8 |
| 6.6 | 2.64 | 2.47 | 2.27 | 0.15 | 0.15 | 0.14 | 0.74 | 0.59 | 0.72 | 0.05 | -0.06 | 0.09 | 1.583 | 0.216 | 14.47 | 5.8 |
| 6.7 | 2.70 | 2.60 | 2.38 | 0.12 | 0.31 | 0.18 | 0.72 | 0.69 | 1.18 | -0.05 | -0.03 | 0.11 | 1.622 | 0.266 | 18.06 | 6.7 |
| 6.8 | 2.94 | 2.71 | 2.26 | 0.08 | 0.20 | 0.13 | 0.58 | 0.65 | 0.78 | 0.02 | -0.04 | 0.12 | 1.637 | 0.205 | 14.11 | 6.4 |
| 6.9 | 2.99 | 2.77 | 2.41 | 0.13 | 0.38 | 0.12 | 0.77 | 0.55 | 0.77 | -0.11 | 0.01 | 0.06 | 1.664 | 0.209 | 14.60 | 6.8 |
| 7.0 | 3.21 | 3.05 | 2.48 | 0.10 | 0.49 | 0.22 | 0.96 | 0.65 | 0.72 | -0.15 | 0.11 | -0.02 | 1.722 | 0.225 | 15.95 | 7.6 |
| 7.1 | 3.11 | 3.10 | 2.76 | 0.23 | 0.28 | 0.40 | 0.79 | 0.79 | 0.77 | -0.17 | 0.30 | 0.00 | 1.744 | 0.225 | 16.16 | 8.0 |
| 7.2 | 3.52 | 3.25 | 2.76 | 0.30 | 0.40 | 0.28 | 1.01 | 0.97 | 1.54 | -0.13 | 0.20 | 0.41 | 1.811 | 0.323 | 23.57 | 9.5 |
| 7.3 | 3.74 | 3.35 | 2.19 | 0.43 | 0.45 | 0.26 | 1.22 | 1.01 | 1.10 | -0.10 | 0.49 | 0.28 | 1.786 | 0.311 | 22.98 | 9.0 |
| 7.4 | 3.43 | 3.61 | 2.28 | 0.46 | 0.17 | 0.18 | 1.21 | 1.07 | 0.85 | -0.08 | 0.40 | 0.25 | 1.786 | 0.291 | 21.84 | 8.9 |
| 7.5 | 3.97 | 3.97 | 2.73 | 0.64 | 0.31 | 0.22 | 1.36 | 1.54 | 0.77 | -0.17 | 0.33 | 0.12 | 1.913 | 0.320 | 24.30 | 10.8 |
| 7.6 | 4.57 | 4.54 | 3.22 | 1.03 | 0.56 | 0.43 | 1.59 | 2.33 | 1.00 | 0.24 | 0.36 | 0.53 | 2.065 | 0.397 | 30.56 | 13.2 |
| 7.7 | 4.29 | 3.12 | 2.77 | 1.36 | 0.42 | 0.53 | 2.75 | 3.30 | 1.25 | 0.89 | 0.70 | 0.83 | 1.946 | 0.626 | 48.83 | 13.6 |
| 7.8 | 3.75 | 1.95 | 2.76 | 0.61 | 0.15 | -0.24 | 2.81 | 2.55 | 1.48 | 1.11 | 0.86 | 1.01 | 1.795 | 0.635 | 50.17 | 12.6 |
| 7.9 | 4.06 | 2.14 | 2.84 | 0.22 | 0.11 | -0.26 | 2.90 | 2.69 | 1.21 | 1.44 | 0.62 | 0.65 | 1.841 | 0.615 | 49.27 | 12.9 |
| 8.0 | 4.59 | 2.25 | 3.97 | -0.13 | 0.06 | -0.53 | 3.61 | 2.06 | 1.87 | 1.18 | 0.83 | 0.31 | 1.999 | 0.629 | 51.01 | 14.9 |
| 8.1 | 3.52 | 2.20 | 2.39 | -0.41 | 0.18 | -0.17 | 5.55 | 1.52 | 2.07 | 0.52 | 1.12 | 0.38 | 1.840 | 0.827 | 67.93 | 14.9 |
| 8.2 | 0.20 | 1.98 | 2.17 | -0.35 | -1.06 | -0.81 | 4.59 | 1.58 | 1.76 | 0.70 | 0.79 | 0.25 | 1.494 | 0.884 | 73.51 | 16.7 |
| 8.3 | 0.64 | 2.85 | 2.32 | -0.18 | -0.80 | -0.41 | 3.41 | 1.49 | 2.30 | 0.62 | 0.36 | -0.24 | 1.585 | 0.758 | 63.73 | 15.1 |
| 8.4 | 0.43 | 2.91 | 2.50 | -0.69 | -0.94 | -0.51 | 4.43 | 2.33 | 2.24 | 1.69 | 0.44 | 0.22 | 1.662 | 0.903 | 76.87 | 18.0 |
| 8.5 | 0.85 | 3.45 | 0.52 | -1.24 | 0.45 | 0.37 | 2.92 | 2.56 | 3.85 | 0.59 | -0.75 | -0.72 | 1.599 | 0.973 | 83.83 | 20.1 |
| 8.6 | -1.36 | 1.35 | 1.20 | -1.23 | -0.63 | -0.04 | 2.01 | 3.05 | 1.41 | 0.40 | -0.04 | 0.13 | 1.138 | 0.948 | 82.63 | 22.1 |
| 8.7 | -0.52 | 2.40 | 1.95 | -0.88 | -0.46 | 0.07 | 2.07 | 2.95 | 1.24 | -0.33 | 0.18 | 0.36 | 1.364 | 0.764 | 67.34 | 17.9 |
| 8.8 | -0.10 | 1.89 | 2.12 | -0.53 | -0.31 | -0.18 | 1.62 | 3.69 | 1.78 | -0.51 | -0.20 | 0.54 | 1.415 | 0.835 | 74.50 | 17.5 |
| 8.9 | -0.27 | 0.00 | 1.62 | -0.27 | -0.32 | -0.14 | 1.35 | 3.30 | 2.25 | -0.54 | -0.28 | -0.12 | 1.182 | 0.973 | 87.79 | 21.7 |
| 9.0 | 0.39 | -0.37 | -0.16 | -0.27 | 0.08 | 0.15 | 0.87 | 2.17 | 2.54 | 0.10 | 0.02 | -0.74 | 0.953 | 0.976 | 89.02 | 19.0 |
| 9.1 | 0.69 | 0.46 | 0.81 | -0.14 | -0.07 | 0.71 | 0.65 | 1.32 | 0.59 | 0.31 | 0.09 | 0.16 | 0.929 | 0.459 | 42.32 | 7.5 |
| 9.2 | 1.29 | 1.07 | 1.54 | -0.92 | -0.30 | 0.38 | 0.83 | 1.92 | 0.92 | -0.05 | -0.04 | 0.43 | 1.242 | 0.493 | 45.99 | 7.4 |
| 9.3 | 0.49 | 0.04 | 1.62 | -0.02 | 0.34 | -0.23 | 1.38 | 1.23 | 1.04 | -0.42 | -0.01 | 0.41 | 1.031 | 0.589 | 55.48 | 10.7 |
| 9.4 | 0.59 | 0.55 | 1.03 | -0.28 | -0.29 | -0.33 | 0.68 | 0.73 | 1.27 | 0.00 | 0.34 | 0.10 | 0.967 | 0.462 | 44.02 | 6.3 |
| 9.5 | 0.81 | 0.76 | 1.02 | -0.24 | -0.22 | -0.29 | 0.83 | 0.67 | 0.64 | -0.22 | 0.21 | 0.04 | 0.996 | 0.358 | 34.47 | 4.6 |
| 9.6 | 0.91 | 0.97 | 1.40 | -0.08 | -0.43 | -0.13 | 0.58 | 0.83 | 0.58 | 0.02 | 0.03 | -0.16 | 1.090 | 0.305 | 29.72 | 3.3 |
| 9.7 | 0.90 | 0.95 | 2.01 | -0.19 | -0.30 | 0.05 | 0.88 | 1.21 | 2.18 | -0.07 | -0.02 | 0.64 | 1.267 | 0.563 | 55.31 | 7.2 |
| 9.8 | 1.00 | 0.94 | 1.19 | -0.21 | -0.29 | -0.31 | 0.40 | 0.49 | 0.47 | 0.01 | 0.09 | 0.00 | 1.044 | 0.217 | 21.54 | 2.5 |
| 9.9 | 1.19 | 1.08 | 1.35 | -0.29 | -0.21 | -0.23 | 0.34 | 0.44 | 0.59 | -0.13 | 0.03 | -0.12 | 1.118 | 0.204 | 20.43 | 1.8 |
| 10.0 | 1.42 | 1.19 | 1.42 | -0.12 | -0.22 | -0.10 | 0.41 | 0.40 | 0.63 | -0.06 | -0.16 | -0.10 | 1.177 | 0.203 | 20.56 | 1.7 |
| 10.1 | 1.58 | 1.33 | 1.57 | -0.26 | -0.03 | -0.15 | 0.65 | 0.22 | 0.76 | -0.16 | -0.25 | -0.19 | 1.241 | 0.220 | 22.47 | 2.5 |
| 10.2 | 1.32 | 1.45 | 1.36 | -0.12 | 0.04 | 0.02 | 0.46 | 0.21 | 0.28 | -0.19 | 0.03 | -0.10 | 1.182 | 0.133 | 13.80 | 1.2 |
| 10.3 | 1.57 | 1.68 | 1.71 | -0.09 | -0.06 | 0.01 | 0.37 | 0.17 | 0.15 | -0.17 | 0.10 | -0.05 | 1.290 | 0.090 | 9.35 | 1.9 |
| 10.4 | 1.67 | 1.80 | 1.89 | -0.13 | -0.14 | 0.02 | 0.19 | 0.12 | 0.21 | -0.07 | -0.01 | -0.02 | 1.339 | 0.065 | 6.85 | 2.2 |
| 10.5 | 1.71 | 1.95 | 2.05 | -0.01 | -0.05 | 0.06 | 0.48 | 0.24 | 0.30 | -0.05 | -0.10 | -0.01 | 1.384 | 0.123 | 13.12 | 2.9 |
| 10.6 | 1.96 | 2.05 | 2.02 | -0.11 | -0.06 | 0.01 | 0.36 | 0.18 | 0.81 | -0.01 | -0.06 | 0.14 | 1.426 | 0.159 | 17.05 | 3.7 |
| 10.7 | 2.11 | 2.23 | 1.79 | -0.11 | 0.11 | 0.01 | 0.31 | 0.13 | 0.25 | -0.02 | 0.12 | -0.01 | 1.431 | 0.081 | 8.77 | 3.3 |
| 10.8 | 1.84 | 2.54 | 2.02 | -0.11 | -0.09 | 0.07 | 0.08 | 0.06 | 0.11 | 0.00 | 0.01 | -0.01 | 1.462 | 0.029 | 3.15 | 3.6 |
| 10.9 | 2.30 | 2.88 | 2.32 | -0.29 | 0.01 | 0.10 | 0.26 | 0.37 | 0.16 | 0.00 | 0.06 | 0.08 | 1.583 | 0.083 | 9.16 | 5.2 |
| 11.0 | 2.37 | 3.12 | 2.53 | -0.24 | -0.04 | 0.14 | 0.38 | 0.51 | 0.25 | -0.14 | 0.13 | 0.03 | 1.639 | 0.116 | 12.94 | 6.0 |
| 11.1 | 2.69 | 3.10 | 2.75 | -0.04 | 0.01 | 0.27 | 0.51 | 1.25 | 0.29 | -0.02 | 0.08 | 0.28 | 1.699 | 0.202 | 22.71 | 7.4 |
| 11.2 | 2.75 | 2.97 | 2.86 | -0.18 | -0.12 | 0.04 | 0.74 | 1.07 | 0.54 | -0.04 | 0.14 | 0.24 | 1.707 | 0.230 | 26.09 | 7.6 |
| 11.3 | 2.77 | 4.33 | 2.93 | 0.18 | -0.03 | 0.25 | 0.74 | 1.04 | 0.77 | -0.14 | 0.20 | 0.37 | 1.842 | 0.230 | 26.40 | 9.3 |
| 11.4 | 2.78 | 1.38 | 2.83 | -0.28 | -0.10 | -0.35 | 1.05 | 1.45 | 0.95 | -0.20 | 0.27 | 0.35 | 1.570 | 0.366 | 42.31 | 7.9 |
| 11.5 | 2.59 | 2.17 | 2.80 | -0.18 | -0.36 | -0.39 | 1.09 | 1.32 | 0.91 | -0.13 | 0.24 | 0.23 | 1.623 | 0.341 | 39.71 | 7.7 |
| 11.6 | 2.88 | 2.26 | 2.98 | -0.30 | -0.42 | -0.27 | 1.62 | 1.59 | 1.10 | -0.10 | 0.14 | 0.16 | 1.698 | 0.422 | 49.63 | 9.3 |
| 11.7 | 2.36 | 2.20 | 2.92 | -0.21 | -0.45 | -0.41 | 1.79 | 2.19 | 1.14 | 0.13 | 0.13 | 0.22 | 1.660 | 0.515 | 61.04 | 10.3 |
| 11.8 | 2.58 | 2.20 | 3.64 | -0.47 | -0.56 | -0.40 | 1.65 | 1.61 | 1.24 | -0.21 | -0.02 | 0.00 | 1.730 | 0.434 | 51.89 | 9.9 |
| 11.9 | 2.21 | 2.09 | 2.82 | -0.34 | -0.27 | -0.41 | 2.40 | 1.48 | 3.53 | -0.24 | -1.32 | -0.03 | 1.702 | 0.726 | 87.53 | 12.5 |
| 12.0 | 2.18 | 2.18 | 2.65 | -0.44 | 0.03 | -0.40 | 1.66 | 1.53 | 1.53 | -0.26 | -0.16 | -0.15 | 1.605 | 0.491 | 59.68 | 8.7 |
| 12.1 | 2.50 | 2.37 | 2.94 | -0.35 | 0.03 | -0.29 | 1.42 | 1.42 | 1.46 | -0.36 | -0.22 | -0.15 | 1.670 | 0.429 | 52.65 | 8.6 |
| 12.2 | 2.19 | 2.58 | 2.96 | -0.31 | -0.23 | -0.26 | 3.26 | 1.80 | 2.70 | -1.07 | 0.80 | -0.68 | 1.765 | 0.733 | 90.58 | 13.6 |
| 12.3 | 1.80 | 2.24 | 2.63 | 0.04 | -0.32 | -0.10 | 2.06 | 2.18 | 2.71 | -0.67 | -0.34 | -0.16 | 1.649 | 0.703 | 87.66 | 12.1 |
| 12.4 | 1.99 | 2.43 | 2.46 | -0.06 | -0.03 | -0.14 | 1.94 | 2.05 | 2.57 | -0.55 | -0.31 | -0.13 | 1.652 | 0.662 | 83.19 | 11.5 |
| 12.5 | 1.89 | 2.27 | 2.33 | 0.14 | -0.12 | -0.12 | 2.01 | 2.53 | 2.53 | -0.68 | -0.23 | -0.20 | 1.637 | 0.720 | 91.24 | 12.4 |
| 12.6 | 1.82 | 1.73 | 2.16 | 0.28 | 0.01 | 0.06 | 2.04 | 2.64 | 2.58 | -0.71 | -0.36 | -0.23 | 1.578 | 0.766 | 97.87 | 13.0 |
| 12.7 | 1.64 | 1.51 | 2.05 | 0.44 | 0.18 | 0.06 | 2.06 | 2.44 | 3.17 | -0.51 | -0.32 | -0.30 | 1.553 | 0.823 | 105.99 | 14.0 |
| 12.8 | 1.67 | 1.28 | 1.54 | 0.68 | 0.22 | 0.21 | 2.08 | 2.20 | 2.73 | -0.42 | -0.31 | 0.08 | 1.461 | 0.799 | 103.68 | 13.6 |
| 12.9 | 1.78 | 1.47 | 1.58 | 0.61 | 0.24 | 0.10 | 2.30 | 2.48 | 2.99 | -0.32 | -0.09 | -0.02 | 1.527 | 0.849 | 110.95 | 14.7 |
| 13.0 | 1.38 | 1.34 | 1.01 | 0.66 | 0.27 | -0.04 | 2.31 | 2.26 | 2.92 | 0.01 | -0.06 | -0.12 | 1.420 | 0.879 | 115.76 | 15.1 |
| 13.1 | 1.47 | 1.16 | 0.72 | 0.67 | 0.23 | 0.18 | 2.35 | 2.37 | 2.72 | 0.05 | -0.05 | -0.18 | 1.385 | 0.896 | 118.91 | 15.6 |
| 13.2 | 1.29 | 1.02 | 0.62 | 0.45 | 0.38 | 0.20 | 2.42 | 2.46 | 2.45 | 0.16 | 0.16 | -0.13 | 1.343 | 0.910 | 121.74 | 15.7 |
| 13.3 | 1.02 | 0.82 | 0.47 | 0.49 | 0.26 | 0.31 | 2.16 | 2.15 | 2.10 | 0.25 | 0.15 | 0.11 | 1.233 | 0.866 | 116.72 | 15.1 |
| 13.4 | 1.12 | 0.75 | 0.45 | 0.41 | 0.23 | 0.19 | 2.46 | 2.31 | 1.89 | 0.29 | 0.24 | 0.12 | 1.250 | 0.889 | 120.74 | 15.3 |
| 13.5 | 1.01 | 0.71 | 0.76 | 0.34 | 0.14 | 0.12 | 2.25 | 1.98 | 1.86 | 0.41 | 0.42 | 0.31 | 1.229 | 0.827 | 113.11 | 13.3 |
| 13.6 | 0.36 | 0.68 | 0.62 | 0.17 | -0.12 | 0.05 | 2.52 | 2.13 | 1.95 | 0.49 | 0.45 | 0.18 | 1.189 | 0.926 | 127.62 | 15.6 |
| 13.7 | 0.44 | 0.65 | 0.60 | -0.02 | -0.17 | 0.12 | 1.95 | 1.90 | 1.71 | 0.45 | 0.37 | 0.29 | 1.118 | 0.829 | 115.16 | 13.4 |
| 13.8 | 0.36 | 0.36 | 0.47 | -0.09 | -0.30 | -0.17 | 1.84 | 2.21 | 1.69 | 0.28 | 0.21 | 0.37 | 1.084 | 0.882 | 123.39 | 15.2 |
| 13.9 | 0.23 | 0.06 | 0.46 | -0.17 | -0.25 | -0.23 | 1.62 | 1.59 | 1.58 | 0.15 | 0.04 | 0.16 | 0.967 | 0.826 | 116.37 | 15.4 |
| 14.0 | 0.31 | 0.30 | 0.51 | -0.10 | -0.14 | -0.21 | 1.59 | 1.36 | 1.40 | 0.17 | 0.00 | 0.10 | 0.967 | 0.749 | 106.28 | 12.8 |
| 14.1 | 0.24 | 0.39 | 0.46 | -0.14 | -0.17 | -0.15 | 1.41 | 1.29 | 1.35 | 0.13 | 0.11 | 0.08 | 0.937 | 0.719 | 102.77 | 12.4 |
| 14.5 | 0.29 | 0.34 | 0.65 | -0.06 | -0.10 | -0.22 | 1.10 | 1.19 | 1.10 | 0.12 | 0.08 | 0.02 | 0.906 | 0.624 | 91.73 | 10.4 |
| 15.0 | 0.62 | 0.54 | 0.64 | -0.14 | -0.10 | -0.10 | 0.84 | 0.74 | 0.88 | -0.03 | -0.08 | -0.13 | 0.898 | 0.455 | 69.23 | 6.2 |
| 15.5 | 0.68 | 0.72 | 0.92 | 0.01 | -0.11 | -0.08 | 0.67 | 0.59 | 0.93 | 0.01 | -0.23 | -0.16 | 0.957 | 0.380 | 59.73 | 3.9 |
| 16.0 | 0.98 | 1.05 | 0.87 | 0.00 | 0.01 | 0.04 | 0.56 | 0.44 | 0.64 | 0.02 | -0.12 | -0.11 | 1.018 | 0.268 | 43.39 | 1.9 |
| 16.5 | 1.12 | 1.14 | 1.04 | 0.00 | 0.03 | 0.00 | 0.54 | 0.51 | 0.53 | -0.03 | -0.05 | -0.01 | 1.077 | 0.245 | 40.89 | 1.5 |
| 17.0 | 1.29 | 1.31 | 1.32 | -0.01 | 0.01 | 0.02 | 0.56 | 0.59 | 0.58 | -0.03 | -0.02 | -0.02 | 1.168 | 0.246 | 42.47 | 1.9 |
| 17.5 | 1.46 | 1.44 | 1.46 | -0.02 | -0.01 | 0.02 | 0.65 | 0.65 | 0.64 | -0.05 | 0.01 | -0.01 | 1.232 | 0.261 | 46.37 | 2.4 |
| 18.0 | 1.48 | 1.57 | 1.55 | 0.01 | 0.00 | 0.00 | 0.78 | 0.86 | 0.93 | -0.08 | 0.00 | 0.00 | 1.282 | 0.334 | 60.87 | 3.6 |
| 18.5 | 1.53 | 1.46 | 1.55 | 0.04 | -0.08 | -0.06 | 0.90 | 0.93 | 0.86 | 0.03 | 0.04 | 0.03 | 1.279 | 0.351 | 65.82 | 3.8 |
| 19.0 | 1.55 | 1.65 | 1.82 | 0.03 | -0.11 | -0.18 | 1.05 | 1.11 | 1.38 | 0.06 | -0.15 | -0.22 | 1.363 | 0.432 | 83.21 | 5.5 |
| 19.5 | 1.48 | 1.42 | 1.49 | 0.03 | 0.05 | 0.05 | 1.30 | 1.31 | 1.25 | 0.00 | -0.17 | -0.07 | 1.307 | 0.493 | 97.39 | 6.1 |
| 20.0 | 1.28 | 1.39 | 1.33 | -0.11 | 0.19 | 0.16 | 1.36 | 1.47 | 1.55 | -0.06 | -0.07 | -0.13 | 1.287 | 0.568 | 115.06 | 7.4 |
| 20.5 | 1.08 | 1.03 | 1.09 | -0.05 | 0.09 | 0.05 | 1.46 | 1.48 | 1.49 | -0.10 | 0.00 | 0.05 | 1.201 | 0.615 | 127.75 | 8.0 |
| 21.0 | 0.86 | 0.80 | 0.83 | 0.07 | 0.04 | 0.05 | 1.43 | 1.34 | 1.36 | -0.05 | 0.13 | 0.02 | 1.104 | 0.624 | 132.72 | 8.3 |
| 21.5 | 0.78 | 0.92 | 0.87 | 0.08 | -0.02 | 0.05 | 1.22 | 1.30 | 1.31 | 0.01 | 0.02 | 0.08 | 1.094 | 0.583 | 127.07 | 7.4 |
| 22.0 | 0.78 | 0.77 | 0.72 | -0.02 | -0.06 | -0.06 | 1.15 | 1.26 | 1.27 | -0.01 | 0.09 | 0.02 | 1.048 | 0.585 | 130.41 | 7.6 |
| 22.5 | 0.68 | 0.58 | 0.69 | 0.01 | -0.02 | 0.01 | 1.24 | 1.27 | 1.26 | -0.01 | -0.05 | 0.00 | 1.018 | 0.619 | 141.15 | 8.6 |
| 23.0 | 0.55 | 0.52 | 0.49 | 0.08 | -0.02 | -0.04 | 1.14 | 1.09 | 1.26 | -0.08 | 0.00 | 0.01 | 0.946 | 0.615 | 143.30 | 9.2 |
| 23.5 | 0.57 | 0.50 | 0.44 | 0.13 | -0.05 | -0.02 | 1.00 | 1.01 | 1.05 | 0.03 | 0.02 | 0.00 | 0.905 | 0.562 | 133.88 | 8.4 |
| 24.0 | 0.56 | 0.58 | 0.48 | 0.06 | -0.01 | -0.01 | 1.00 | 1.00 | 0.91 | 0.13 | -0.03 | 0.00 | 0.908 | 0.533 | 129.62 | 7.5 |
| 24.5 | 0.55 | 0.56 | 0.52 | -0.06 | -0.02 | 0.01 | 1.02 | 1.00 | 0.94 | 0.12 | -0.06 | -0.09 | 0.914 | 0.540 | 134.15 | 7.6 |
| 25.0 | 0.52 | 0.47 | 0.39 | -0.07 | 0.00 | 0.03 | 1.04 | 1.01 | 0.90 | 0.05 | -0.02 | -0.03 | 0.879 | 0.560 | 141.80 | 8.6 |

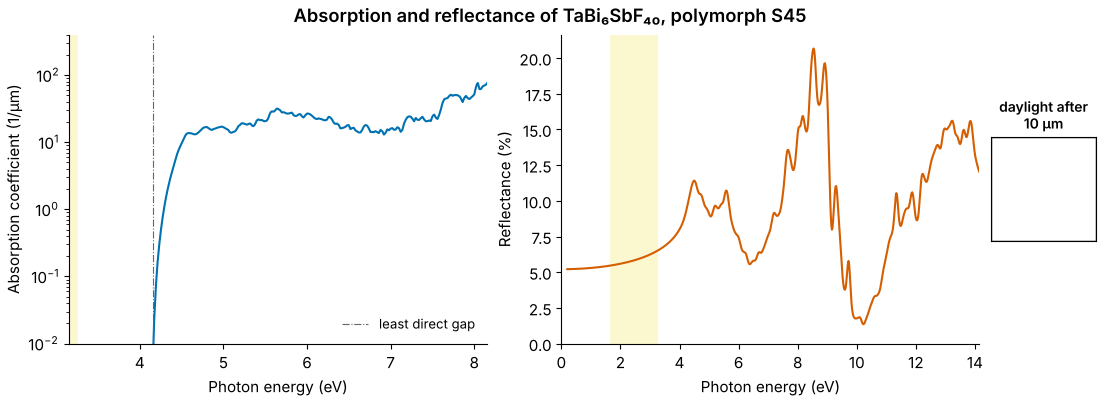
The absorption coefficient of the mean permittivity (left), and the reflectance face on as a mean over polarisations, smoothed by 0.05 eV (middle), moved up by 1.39 eV to HSE06's gap. Yellow marks the visible range. The square is the colour of daylight after 10 µm of the crystal, with no loss to reflection.

Daylight that has passed 10 µm of the crystal has the CIELAB coordinates L* 100, a* 0, b* 0, which is colourless. With no shift it has L* 100, a* -11, b* 20, which is yellow-green. Daylight and the eye are the CIE's standards, D65 and the observer of 1931. Excitons, which are left out, absorb below the gap, and so could colour it.

These are the most prominent peaks of the mean ε₂ between bands below 14 eV, after smoothing by 0.1 eV. The shares are those of the transitions within 0.25 eV of each, by the shells on which they start and end.

| Energy (eV) | ε₂ | Largest shares |
| --- | --- | --- |
| 5.64 | 1.65 | F p → F p 55% and F p → Bi s 36% |
| 8.12 | 2.84 | F p → F p 46% and F p → Bi s 28% |
| 12.96 | 2.48 | F p → Bi p 48% and F p → F p 26% |

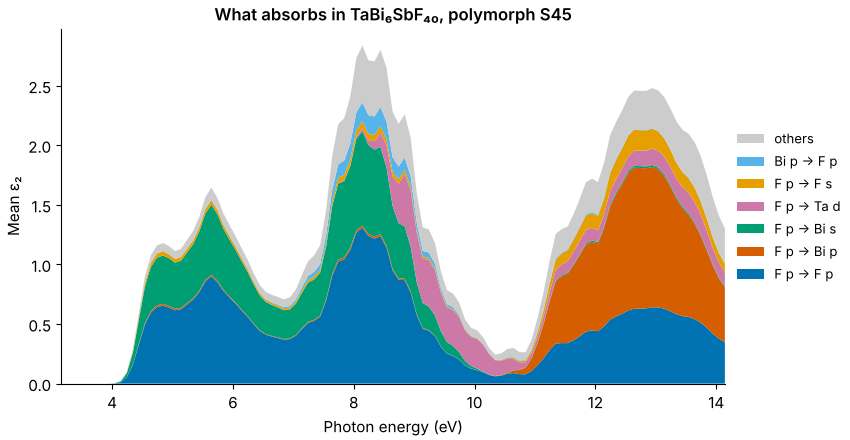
The mean ε₂, moved up by 1.39 eV to HSE06's gap, smoothed by 0.1 eV and split by the shells on which its transitions start and end. The shares are those at the coarser mesh's points, by the states' weights in the atoms' spheres.

#### Energy loss and films

A fast electron loses energy in proportion to −Im(1/ε), which peaks at a plasmon, where ε₁ passes through zero. A peak at which ε₁ stays far from zero comes from transitions between bands, and the main plasmon can lie above the range shown. Local fields, which are left out, move such peaks, and transitions above 30 eV count here only by their static part. The curve is highest near the end of its range, and isn't reliable there, since local fields can damp such a rise strongly and the calculated bands are running out.

A free-standing film of thickness d passes the share |(1 − r²) e^(iδ) / (1 − r² e^(2iδ))|² of the light, with r = (√ε − 1)/(√ε + 1) and δ = 2π √ε d/λ. The table gives it in %, for the mean permittivity.

| Wavelength (nm) | 50 nm | 200 nm | 1000 nm |
| --- | --- | --- | --- |
| 193 | 42.2 | 3.5 | 0.0 |
| 248 | 38.0 | 3.0 | 0.0 |
| 355 | 76.1 | 98.3 | 78.6 |
| 405 | 79.0 | 81.4 | 87.7 |
| 486 | 83.2 | 82.6 | 88.4 |
| 589 | 87.2 | 97.5 | 79.8 |
| 656 | 89.2 | 99.9 | 98.7 |
| 1064 | 95.3 | 82.3 | 100.0 |
| 1550 | 97.7 | 82.2 | 99.2 |
| 2500 | 99.1 | 89.3 | 88.2 |

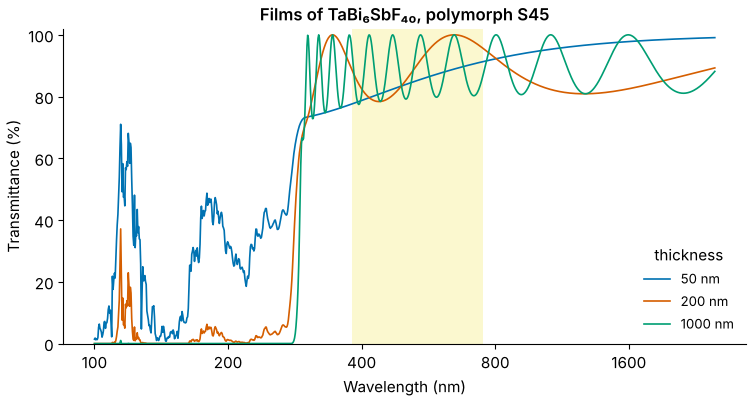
The transmittance of free-standing films of fine grains, with their interference fringes, moved up by 1.39 eV to HSE06's gap. Yellow marks the visible range.

#### Refractive index

Under the gap the principal indices are the roots of the tensor's eigenvalues, and the birefringence is the greatest less the least. The lattice's part, which lowers the index in the infrared, is left out.

| Wavelength (nm) | Least | Middle | Greatest | Mean | Birefringence |
| --- | --- | --- | --- | --- | --- |
| 355 | 1.669 | 1.704 | 1.749 | 1.707 | 0.080 |
| 405 | 1.632 | 1.667 | 1.709 | 1.670 | 0.077 |
| 486 | 1.604 | 1.639 | 1.678 | 1.640 | 0.074 |
| 589 | 1.588 | 1.621 | 1.659 | 1.623 | 0.072 |
| 656 | 1.581 | 1.615 | 1.652 | 1.616 | 0.071 |
| 1064 | 1.566 | 1.599 | 1.635 | 1.600 | 0.068 |
| 1550 | 1.562 | 1.594 | 1.630 | 1.595 | 0.068 |
| 2500 | 1.560 | 1.592 | 1.627 | 1.593 | 0.067 |
| 5000 | 1.558 | 1.591 | 1.626 | 1.592 | 0.067 |

The Abbe number is (n₅₈₉ − 1)/(n₄₈₆ − n₆₅₆) = 0.6227/0.02445 = 25. Infrared phonons and excitons, which are missing, would both lower it.

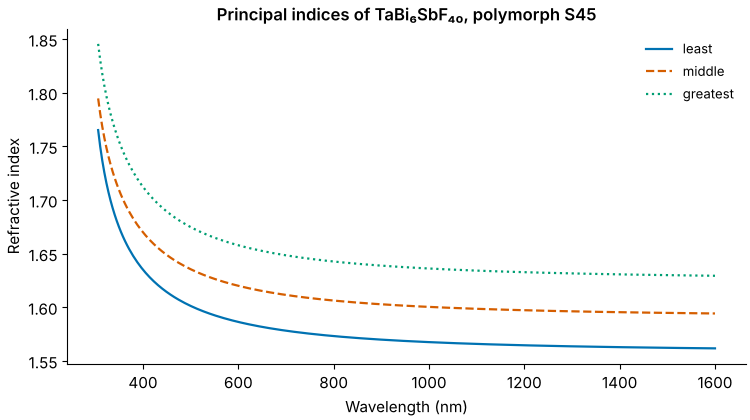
The three principal refractive indices where the crystal doesn't absorb by direct transitions, moved up by 1.39 eV to HSE06's gap. The lattice's part is left out.

Up to 3.11 eV the mean permittivity fits Sellmeier's form n² = 1.8539 + 0.6791 λ²/(λ² − 0.04483), with λ in µm, and misses by 1.9e-04 as a root mean square. From it come the group index, n − λ dn/dλ, and the dispersion of the group velocity, λ³/(2πc²) d²n/dλ². The lattice's part, which turns the dispersion negative in the infrared, is left out.

| Wavelength (nm) | Index | Group index | Dispersion (fs²/mm) |
| --- | --- | --- | --- |
| 405 | 1.670 | 1.880 | 661 |
| 486 | 1.641 | 1.760 | 398 |
| 589 | 1.623 | 1.694 | 264 |
| 656 | 1.616 | 1.671 | 217 |
| 1064 | 1.600 | 1.619 | 108 |
| 1550 | 1.596 | 1.604 | 70 |
| 2500 | 1.593 | 1.596 | 42 |

#### Excitons

The band structure's run gave the edges' curvatures along x, y and z, as inverse masses in units of the free electron's: 0.189, 0.189, 0.042 for holes and 0.945, 0.955, 0.903 for electrons. Their means are 0.140 and 0.934, so the reduced mass is μ = 1/(0.140 + 0.934) = 0.931. With the electronic permittivity ε = 2.53, the hydrogen model binds an exciton by 13.606 eV × μ/ε² = 1974 meV, at a radius of 0.529 Å × ε/μ = 1.4 Å. That radius is under 8 Å, the least at which the model is trusted here, so the number only says that the exciton is tightly bound.

#### Error bars

Each value was found again from the coarser mesh's spectrum, and with the gap raised by its own error bar. Its error bar is the root of the sum of the two changes' squares. That covers the sampling of the Brillouin zone alone, and not along a₃, where both meshes have the same count. The last column has each value with r²SCAN+rVV10's own gap, and so shows how much it hangs on the functional. Neither covers excitons, local fields or the lattice's motion.

|  | Finer mesh | Coarser mesh | Gap raised by its error bar | ± | With no shift |
| --- | --- | --- | --- | --- | --- |
| Mean electronic permittivity after the shift | 2.533 | 2.528 | 2.533 | 0.005 | 2.798 |
| Least principal permittivity | 2.428 | 2.422 | 2.428 | 0.005 | 2.669 |
| Greatest principal permittivity | 2.641 | 2.636 | 2.641 | 0.005 | 2.933 |
| Mean index at 589 nm | 1.6227 | 1.6210 | 1.6226 | 0.0017 | 1.7476 |
| Birefringence at 589 nm without local fields | 0.0717 | 0.0720 | 0.0716 | 0.0004 | 0.0853 |
| Abbe number | 25.5 | 25.5 | 25.5 | 0.0 | 9.2 |
| Energy at which absorption first reaches 1 per µm (eV) | 4.288 | 4.290 | 4.289 | 0.002 | 2.921 |
| Absorption 0.5 eV above the least direct gap (1/µm) | 13.11 | 13.31 | 13.11 | 0.20 | 8.99 |
| Absorption 1 eV above the least direct gap (1/µm) | 15.23 | 16.61 | 15.19 | 1.37 | 10.48 |
| Reflectance at 589 nm (%) | 5.64 | 5.62 | 5.64 | 0.02 | 7.41 |

The error bar of HSE06's gaps is the 0.0009 eV between its two meshes, and covers the mesh alone.

#### Limits

The shift rests on HSE06. Another hybrid can give another gap, which the error bars don't cover.

The exciton's radius is too small for the hydrogen model, so its binding is only a rough size.

Local fields differ between the axes, so they can change the birefringence by far more than its error bar here. A self-consistent response to a field includes them, and this spectrum doesn't.



Further known sources of error: the limited number of empty bands.

## Carrier masses

The bands are VASP's, in r²SCAN, with a Hubbard U where the polymorph has one.

### Carrier masses of TaBi6SbF40 (S45)

State S53 stands for the polymorph. Values are also given for S45, which has no share of its own.

### Ordering S53

#### The bands

The cell, in Å, is the one relaxed in r²SCAN+rVV10, with 48 atoms. Tensors below are in its Cartesian frame, directions in square brackets are the nearest short multiples of its vectors, within 8°, and k-points are fractions of its reciprocal vectors.

```
    7.3919    -0.0398    -0.0223
    0.6678     7.3692    -0.0202
    1.5254     1.3568    12.1010
```

The density was found in r²SCAN without spin–orbit coupling, in VASP, with plane waves to 500 eV on a 4×4×2 mesh. rVV10, which serves the forces, is left out.

VASP printed these iterations, with the energy, its change and the residuals:

```
       N       E                     dE             d eps       ncg     rms          rms(c)
DAV:   1    -0.655904291637E+03   -0.65590E+03   -0.67248E+00 16120   0.264E+01    0.321E+01
DAV:   2    -0.655792384566E+03    0.11191E+00   -0.84397E-01 19608   0.992E+00    0.229E+01
DAV:   3    -0.655831364191E+03   -0.38980E-01   -0.35580E-01 19432   0.782E+00    0.539E+00
DAV:   4    -0.655801881188E+03    0.29483E-01   -0.16632E-01 19888   0.533E+00    0.116E+00
DAV:   5    -0.655801653641E+03    0.22755E-03   -0.19504E-02 19088   0.767E-01    0.267E-01
DAV:   6    -0.655801058523E+03    0.59512E-03   -0.14777E-03 14608   0.429E-01    0.220E-01
DAV:   7    -0.655801317983E+03   -0.25946E-03   -0.14672E-04  7168   0.214E-01    0.884E-02
DAV:   8    -0.655801309908E+03    0.80746E-05   -0.76157E-05  6744   0.105E-01
   1 F= -.65580131E+03 E0= -.65580131E+03  d E =-.480704E-68
```

Transport needs the bands' slopes within a few kT of each edge, which a uniform mesh smooths over where a valley is narrow. So the levels were found on a 6×6×4 mesh, and its spacing was then halved, up to three times, wherever a band bends sharply near an edge. That gave 83 distinct k-points, 76 of them on the uniform mesh. 62 valence and 5 conduction bands come within 1.2 eV of the edges, and BoltzTraP2 fitted each by a Fourier series that reaches 89 Å in real space. The density, the levels and the fit took 4432 s on 16 CPUs (AMD EPYC).

These are the levels in eV that VASP returned at those k-points, beginning with the nearest to either edge. V1 is the highest valence level and C1 the lowest conduction level.

| k | V3 | V2 | V1 | C1 | C2 | C3 |
| --- | --- | --- | --- | --- | --- | --- |
| (0, 0, 0) | −2.6265 | −2.6092 | −2.5875 | 0.1815 | 0.7112 | 1.0550 |
| (0, 0, 0.125) | −2.6268 | −2.6086 | −2.5882 | 0.1956 | 0.6913 | 1.0550 |
| (0, 0, 0.25) | −2.6273 | −2.6073 | −2.5898 | 0.2339 | 0.6397 | 1.0550 |
| (0.083, 0, 0.125) | −2.6291 | −2.6094 | −2.5900 | 0.2092 | 0.7027 | 1.0439 |
| (0.083, 0, 0) | −2.6289 | −2.6092 | −2.5906 | 0.1996 | 0.7149 | 1.0445 |
| (0, 0.083, 0) | −2.6288 | −2.6118 | −2.5909 | 0.1997 | 0.7141 | 1.0449 |
| (0, 0.083, 0.125) | −2.6281 | −2.6104 | −2.5911 | 0.2087 | 0.7022 | 1.0457 |
| (0, 0, 0.5) | −2.6276 | −2.6059 | −2.5916 | 0.3096 | 0.5480 | 1.0553 |
| (0, 0.167, −0.25) | −2.6320 | −2.6162 | −2.5929 | 0.3105 | 0.6434 | 1.0165 |
| (0, 0.167, 0.5) | −2.6302 | −2.6141 | −2.5937 | 0.3573 | 0.5896 | 1.0192 |
| (0.167, 0, 0.5) | −2.6389 | −2.6096 | −2.5948 | 0.3588 | 0.5877 | 1.0177 |
| (0.167, 0, 0.25) | −2.6354 | −2.6118 | −2.5954 | 0.2834 | 0.6838 | 1.0149 |
| (0.167, 0, −0.25) | −2.6382 | −2.6082 | −2.5960 | 0.3090 | 0.6440 | 1.0186 |
| (0.167, −0.167, 0.25) | −2.6333 | −2.6187 | −2.5960 | 0.3697 | 0.6898 | 0.9555 |
| (0, 0.167, 0) | −2.6332 | −2.6162 | −2.5963 | 0.2514 | 0.7221 | 1.0160 |
| (0.167, −0.167, 0) | −2.6319 | −2.6139 | −2.5967 | 0.3287 | 0.7408 | 0.9566 |
| (0, 0.167, 0.25) | −2.6313 | −2.6137 | −2.5969 | 0.2821 | 0.6827 | 1.0193 |
| (0.083, 0.083, 0) | −2.6328 | −2.6121 | −2.5970 | 0.2128 | 0.7148 | 1.0478 |
| (0.083, 0.083, 0.125) | −2.6313 | −2.6115 | −2.5972 | 0.2174 | 0.7106 | 1.0478 |
| (0.167, −0.167, 0.5) | −2.6368 | −2.6177 | −2.5977 | 0.4240 | 0.6240 | 0.9598 |
| (0.167, 0, 0) | −2.6335 | −2.6091 | −2.5978 | 0.2509 | 0.7247 | 1.0160 |
| (0.167, −0.167, −0.25) | −2.6337 | −2.6135 | −2.5983 | 0.3669 | 0.6899 | 0.9614 |
| (0, 0.333, 0.5) | −2.6246 | −2.6192 | −2.6010 | 0.4742 | 0.6774 | 0.9216 |
| (0.167, −0.333, 0.5) | −2.6417 | −2.6285 | −2.6021 | 0.5359 | 0.7008 | 0.8790 |
| (0.167, −0.333, 0.25) | −2.6386 | −2.6270 | −2.6022 | 0.5122 | 0.7263 | 0.8752 |
| (0, 0.333, −0.25) | −2.6243 | −2.6184 | −2.6027 | 0.4592 | 0.6929 | 0.9154 |
| (0, 0.333, 0.25) | −2.6287 | −2.6206 | −2.6041 | 0.4255 | 0.7316 | 0.9247 |
| (0.167, −0.333, −0.25) | −2.6352 | −2.6269 | −2.6044 | 0.4989 | 0.7353 | 0.8858 |
| (0.167, 0.167, −0.25) | −2.6363 | −2.6165 | −2.6045 | 0.3583 | 0.6425 | 1.0287 |
| (0.167, −0.333, 0) | −2.6324 | −2.6251 | −2.6045 | 0.4816 | 0.7538 | 0.8829 |
| (0.333, 0, −0.25) | −2.6445 | −2.6139 | −2.6051 | 0.4599 | 0.6816 | 0.9331 |
| (0.333, −0.167, 0.5) | −2.6558 | −2.6185 | −2.6053 | 0.5406 | 0.6877 | 0.8923 |
| (0.333, 0, 0.5) | −2.6474 | −2.6164 | −2.6055 | 0.4781 | 0.6683 | 0.9287 |
| (0.333, −0.167, −0.25) | −2.6441 | −2.6144 | −2.6057 | 0.5114 | 0.7130 | 0.8987 |
| (0, 0.333, 0) | −2.6270 | −2.6195 | −2.6062 | 0.4152 | 0.7428 | 0.9186 |
| (0.333, −0.167, 0.25) | −2.6446 | −2.6181 | −2.6067 | 0.5009 | 0.7332 | 0.8895 |
| (0.333, −0.167, 0) | −2.6377 | −2.6129 | −2.6074 | 0.4801 | 0.7490 | 0.8970 |
| (0.167, 0.167, 0.5) | −2.6329 | −2.6163 | −2.6075 | 0.3793 | 0.6229 | 1.0290 |
| (0, 0.5, 0.5) | −2.6220 | −2.6160 | −2.6090 | 0.5592 | 0.7253 | 0.8452 |
| (0.167, 0.5, 0.5) | −2.6359 | −2.6266 | −2.6091 | 0.5708 | 0.7401 | 0.8689 |
| (0.333, 0, 0.25) | −2.6412 | −2.6189 | −2.6093 | 0.4246 | 0.7372 | 0.9249 |
| (0.333, 0, 0) | −2.6376 | −2.6157 | −2.6097 | 0.4126 | 0.7431 | 0.9313 |
| (0.5, 0, 0.5) | −2.6363 | −2.6298 | −2.6097 | 0.5666 | 0.6991 | 0.8719 |
| (0, 0.5, 0.25) | −2.6232 | −2.6165 | −2.6102 | 0.5446 | 0.7353 | 0.8458 |
| (0.167, 0.5, −0.25) | −2.6339 | −2.6260 | −2.6105 | 0.5671 | 0.7411 | 0.8670 |
| (0.5, 0, 0.25) | −2.6382 | −2.6286 | −2.6106 | 0.5460 | 0.7128 | 0.8796 |
| (0.5, 0, 0) | −2.6354 | −2.6295 | −2.6109 | 0.5294 | 0.7207 | 0.8894 |
| (0.167, 0.167, 0) | −2.6391 | −2.6179 | −2.6114 | 0.2963 | 0.7254 | 1.0285 |
| (0.167, 0.5, 0.25) | −2.6329 | −2.6280 | −2.6114 | 0.5543 | 0.7535 | 0.8699 |
| (0, 0.5, 0) | −2.6254 | −2.6150 | −2.6116 | 0.5323 | 0.7409 | 0.8494 |
| (0.167, 0.5, 0) | −2.6311 | −2.6259 | −2.6136 | 0.5513 | 0.7531 | 0.8691 |
| (0.5, 0.167, 0.5) | −2.6555 | −2.6226 | −2.6136 | 0.5728 | 0.7282 | 0.8849 |
| (0.5, 0.167, 0.25) | −2.6512 | −2.6212 | −2.6143 | 0.5504 | 0.7467 | 0.8918 |
| (0.333, −0.333, 0) | −2.6450 | −2.6264 | −2.6145 | 0.5801 | 0.7585 | 0.8817 |
| (0.167, 0.333, −0.25) | −2.6291 | −2.6244 | −2.6148 | 0.4749 | 0.6915 | 0.9643 |
| (0.333, 0.167, −0.25) | −2.6412 | −2.6266 | −2.6149 | 0.4768 | 0.6843 | 0.9683 |
| (0.333, 0.167, 0.5) | −2.6404 | −2.6310 | −2.6150 | 0.4735 | 0.6966 | 0.9662 |
| (0.5, 0.167, −0.25) | −2.6378 | −2.6252 | −2.6151 | 0.5734 | 0.7174 | 0.8896 |
| (0.333, −0.333, 0.25) | −2.6497 | −2.6281 | −2.6152 | 0.5934 | 0.7535 | 0.8734 |
| (0.333, −0.333, −0.25) | −2.6467 | −2.6271 | −2.6153 | 0.5917 | 0.7508 | 0.8797 |
| (0.333, −0.333, 0.5) | −2.6494 | −2.6288 | −2.6159 | 0.6070 | 0.7437 | 0.8719 |
| (0.167, 0.167, 0.25) | −2.6344 | −2.6174 | −2.6162 | 0.3102 | 0.7126 | 1.0286 |
| (0.167, 0.333, 0.5) | −2.6277 | −2.6230 | −2.6162 | 0.4729 | 0.6974 | 0.9682 |
| (0.5, 0.167, 0) | −2.6348 | −2.6244 | −2.6162 | 0.5504 | 0.7361 | 0.8971 |
| (0.333, 0.167, 0.25) | −2.6434 | −2.6337 | −2.6174 | 0.4283 | 0.7561 | 0.9652 |
| (0.333, 0.167, 0) | −2.6401 | −2.6309 | −2.6186 | 0.4297 | 0.7443 | 0.9681 |
| (0.333, 0.5, 0.25) | −2.6486 | −2.6342 | −2.6192 | 0.5887 | 0.7772 | 0.9200 |
| (0.333, 0.5, 0.5) | −2.6442 | −2.6322 | −2.6201 | 0.5981 | 0.7683 | 0.9202 |
| (0.5, 0.333, 0.25) | −2.6490 | −2.6310 | −2.6204 | 0.5860 | 0.7789 | 0.9237 |
| (0.167, 0.333, 0.25) | −2.6285 | −2.6247 | −2.6210 | 0.4306 | 0.7485 | 0.9681 |
| (0.333, 0.5, 0) | −2.6386 | −2.6361 | −2.6212 | 0.5895 | 0.7752 | 0.9190 |
| (0.167, 0.333, 0) | −2.6305 | −2.6252 | −2.6214 | 0.4314 | 0.7435 | 0.9639 |
| (0.333, 0.5, −0.25) | −2.6405 | −2.6315 | −2.6220 | 0.5990 | 0.7662 | 0.9191 |
| (0.5, 0.333, 0.5) | −2.6457 | −2.6312 | −2.6224 | 0.5966 | 0.7699 | 0.9216 |
| (0.5, 0.333, 0) | −2.6390 | −2.6299 | −2.6226 | 0.5902 | 0.7687 | 0.9252 |
| (0.333, 0.333, 0.5) | −2.6415 | −2.6286 | −2.6232 | 0.5280 | 0.7438 | 0.9762 |
| (0.333, 0.333, −0.25) | −2.6392 | −2.6292 | −2.6232 | 0.5390 | 0.7264 | 0.9758 |
| (0.5, 0.333, −0.25) | −2.6395 | −2.6292 | −2.6243 | 0.6016 | 0.7590 | 0.9231 |
| (0.333, 0.333, 0.25) | −2.6447 | −2.6311 | −2.6245 | 0.5033 | 0.7743 | 0.9762 |
| (0.5, 0.5, 0) | −2.6470 | −2.6300 | −2.6245 | 0.6083 | 0.7866 | 0.9500 |
| (0.5, 0.5, 0.25) | −2.6465 | −2.6324 | −2.6260 | 0.6111 | 0.7842 | 0.9499 |
| (0.5, 0.5, 0.5) | −2.6417 | −2.6365 | −2.6277 | 0.6139 | 0.7814 | 0.9497 |
| (0.333, 0.333, 0) | −2.6387 | −2.6307 | −2.6285 | 0.5113 | 0.7595 | 0.9759 |

BoltzTraP2 returned −2.5875 eV for the valence band's top and 0.1815 eV for the conduction band's bottom. Their difference is a gap of 2.769 eV, against 2.760 eV in the run that relaxed the cell, which had rVV10 and other settings. A semilocal gap is too narrow, and a hybrid functional widens it by mixing in exact exchange. In separate runs in our DFT code, the dielectric-dependent hybrid of r²SCAN made this state's gap 3.913 eV wider than r²SCAN did, so for transport the two sides were moved that much further apart. That matters only for carriers that heat excites across it, and leaves the masses as they are.

A series can swing between its points, so 32 further k-points beside the edges were calculated and kept out of the fit:

| k | V1 calculated | V1 fitted | C1 calculated | C1 fitted |
| --- | --- | --- | --- | --- |
| (0.005, −0.012, −0.011) | −2.5877 | −2.5876 | 0.1820 | 0.1820 |
| (−0.026, −0.009, 0.028) | −2.5883 | −2.5881 | 0.1845 | 0.1845 |
| (−0.016, 0.032, −0.071) | −2.5881 | −2.5880 | 0.1904 | 0.1904 |
| (−0.068, 0.059, 0.057) | −2.5894 | −2.5896 | 0.2082 | 0.2080 |
| (0.005, −0.012, 0.239) | −2.5897 | −2.5895 | 0.2311 | 0.2309 |
| (−0.026, −0.009, 0.278) | −2.5907 | −2.5904 | 0.2497 | 0.2500 |
| (−0.016, 0.032, 0.179) | −2.5890 | −2.5894 | 0.2120 | 0.2119 |
| (−0.068, 0.059, 0.307) | −2.5919 | −2.5917 | 0.2771 | 0.2785 |
| (0.005, −0.012, 0.489) | −2.5916 | −2.5916 | 0.3098 | 0.3097 |
| (−0.026, −0.009, −0.472) | −2.5915 | −2.5916 | 0.3082 | 0.3086 |
| (−0.016, 0.032, 0.429) | −2.5915 | −2.5915 | 0.3017 | 0.3027 |
| (−0.068, 0.059, −0.443) | −2.5919 | −2.5909 | 0.3220 | 0.3215 |
| (0.005, 0.155, −0.011) | −2.5956 | −2.5958 | 0.2426 | 0.2429 |
| (−0.026, 0.158, 0.028) | −2.5949 | −2.5944 | 0.2479 | 0.2475 |
| (−0.016, 0.199, −0.071) | −2.5961 | −2.5964 | 0.2894 | 0.2895 |
| (−0.068, 0.226, 0.057) | −2.5982 | −2.5972 | 0.3208 | 0.3193 |
| (0.005, 0.155, 0.239) | −2.5966 | −2.5966 | 0.2708 | 0.2708 |
| (−0.026, 0.158, 0.278) | −2.5953 | −2.5949 | 0.2915 | 0.2926 |
| (−0.016, 0.199, 0.179) | −2.5986 | −2.5979 | 0.2916 | 0.2898 |
| (−0.068, 0.226, 0.307) | −2.5970 | −2.5967 | 0.3641 | 0.3649 |
| (0.005, 0.155, 0.489) | −2.5935 | −2.5936 | 0.3487 | 0.3493 |
| (−0.026, 0.158, −0.472) | −2.5929 | −2.5925 | 0.3595 | 0.3580 |
| (−0.016, 0.199, 0.429) | −2.5950 | −2.5953 | 0.3632 | 0.3654 |
| (−0.068, 0.226, −0.443) | −2.5944 | −2.5947 | 0.4152 | 0.4126 |
| (0.005, 0.155, −0.261) | −2.5926 | −2.5925 | 0.3054 | 0.3055 |
| (−0.026, 0.158, −0.222) | −2.5924 | −2.5920 | 0.2964 | 0.2966 |
| (−0.016, 0.199, −0.321) | −2.5933 | −2.5935 | 0.3602 | 0.3584 |
| (−0.068, 0.226, −0.193) | −2.5948 | −2.5953 | 0.3562 | 0.3565 |
| (0.171, −0.012, −0.011) | −2.5974 | −2.5977 | 0.2569 | 0.2570 |
| (0.14, −0.009, 0.028) | −2.5946 | −2.5947 | 0.2318 | 0.2318 |
| (0.15, 0.032, −0.071) | −2.5984 | −2.5980 | 0.2472 | 0.2478 |
| (0.099, 0.059, 0.057) | −2.5964 | −2.5961 | 0.2107 | 0.2105 |

Over all the bands, weighted by how near each level is to its edge, the root mean square miss is 1.1 meV. The series doesn't overshoot the calculated edges.

#### Valleys and band edges

A valley is a minimum of a band's distance from the gap. Minima with a barrier of under 15 meV between them count as one valley, which is placed at a point of symmetry if it holds one, and its depth is that of its lowest point. These lie within 0.3 eV of their edge. Copies are those that symmetry makes, less any that are joined in that way, and more copies or bands hold more carriers at the same energy.

| Carriers | k | Depth (eV) | Copies | Bands |
| --- | --- | --- | --- | --- |
| holes | (0, 0, 0) | 0.000 | 1 | 1 |
| holes | (0, 0, 0.5) | 0.018 | 1 | 1 |
| holes | (0, 0.5, 0.5) | 0.035 | 1 | 1 |
| holes | (0, 0, 0.5) | 0.053 | 1 | 1 |
| holes | (0, 0, 0) | 0.060 | 1 | 1 |
| holes | (0.5, 0, 0.5) | 0.089 | 1 | 1 |
| holes | (0.5, 0.5, 0) | 0.104 | 1 | 2 |
| holes | (0, 0, 0) | 0.139 | 1 | 3 |
| holes | (0, 0, 0) | 0.180 | 1 | 1 |
| holes | (0, 0, 0) | 0.197 | 1 | 1 |
| electrons | (0, 0, 0) | 0.000 | 1 | 1 |

The highest valence band is 0.04 eV wide among the calculated points, and the lowest conduction band 0.43 eV.

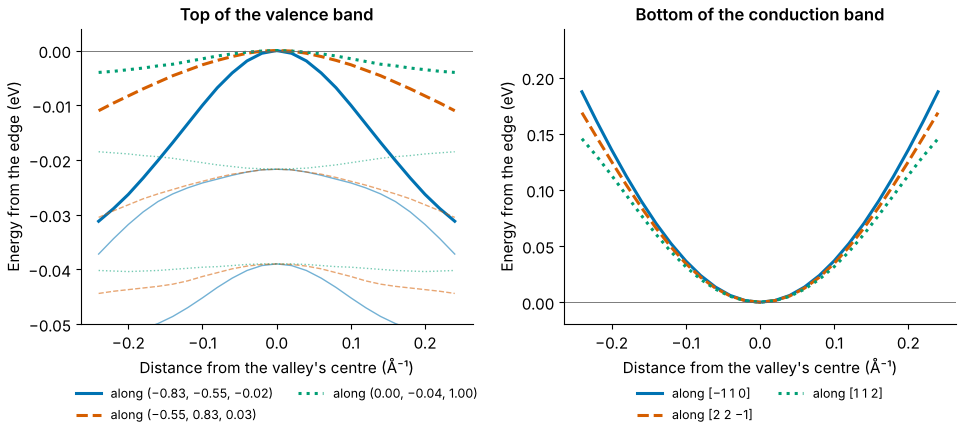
The interpolated bands of state S53 of TaBi6SbF40 (S45) near each edge, in r²SCAN, along the three principal axes of that side's conductivity. Thick lines are the band at the edge, and thin ones any of the next three that come into view. The two panels have their own scales.

The band at the holes' edge, in eV from that edge, through k = (0, 0, 0):

| Distance (Å⁻¹) | Along (−0.83, −0.55, −0.02) | Along (−0.55, 0.83, 0.03) | Along (0.00, −0.04, 1.00) |
| --- | --- | --- | --- |
| −0.24 | −0.0312 | −0.0110 | −0.0040 |
| −0.22 | −0.0289 | −0.0096 | −0.0038 |
| −0.20 | −0.0263 | −0.0083 | −0.0035 |
| −0.18 | −0.0233 | −0.0070 | −0.0032 |
| −0.16 | −0.0201 | −0.0058 | −0.0028 |
| −0.14 | −0.0168 | −0.0046 | −0.0025 |
| −0.12 | −0.0134 | −0.0036 | −0.0020 |
| −0.10 | −0.0100 | −0.0026 | −0.0015 |
| −0.08 | −0.0068 | −0.0018 | −0.0010 |
| −0.06 | −0.0041 | −0.0011 | −0.0006 |
| −0.04 | −0.0019 | −0.0005 | −0.0003 |
| −0.02 | −0.0005 | −0.0001 | −0.0001 |
| 0.00 | 0.0000 | 0.0000 | 0.0000 |
| 0.02 | −0.0005 | −0.0001 | −0.0001 |
| 0.04 | −0.0019 | −0.0005 | −0.0003 |
| 0.06 | −0.0041 | −0.0011 | −0.0006 |
| 0.08 | −0.0068 | −0.0018 | −0.0010 |
| 0.10 | −0.0100 | −0.0026 | −0.0015 |
| 0.12 | −0.0134 | −0.0036 | −0.0020 |
| 0.14 | −0.0168 | −0.0046 | −0.0025 |
| 0.16 | −0.0201 | −0.0058 | −0.0028 |
| 0.18 | −0.0233 | −0.0070 | −0.0032 |
| 0.20 | −0.0263 | −0.0083 | −0.0035 |
| 0.22 | −0.0289 | −0.0096 | −0.0038 |
| 0.24 | −0.0312 | −0.0110 | −0.0040 |

Its rise is its mean move away from the gap at ±0.04 Å⁻¹, and a parabola has m/mₑ = 3.81 eV Å² × k² over that rise. These masses are the fitted series' at this one point, and the next section's average over all the warm carriers. A rise that is smaller than the fit's miss of 1.1 meV gives only a rough one.

| Along | Rise (meV) | Mass (mₑ) |
| --- | --- | --- |
| (−0.83, −0.55, −0.02) | 1.90 | 3.2 |
| (−0.55, 0.83, 0.03) | 0.50 | 12 |
| (0.00, −0.04, 1.00) | 0.30 | 20 |

The band at the electrons' edge, in eV from that edge, through k = (0, 0, 0):

| Distance (Å⁻¹) | Along [−1 1 0] | Along [2 2 −1] | Along [1 1 2] |
| --- | --- | --- | --- |
| −0.24 | 0.1874 | 0.1688 | 0.1456 |
| −0.22 | 0.1610 | 0.1468 | 0.1300 |
| −0.20 | 0.1358 | 0.1252 | 0.1130 |
| −0.18 | 0.1121 | 0.1043 | 0.0952 |
| −0.16 | 0.0901 | 0.0845 | 0.0774 |
| −0.14 | 0.0701 | 0.0659 | 0.0604 |
| −0.12 | 0.0523 | 0.0492 | 0.0450 |
| −0.10 | 0.0368 | 0.0345 | 0.0316 |
| −0.08 | 0.0238 | 0.0222 | 0.0204 |
| −0.06 | 0.0135 | 0.0125 | 0.0116 |
| −0.04 | 0.0060 | 0.0055 | 0.0052 |
| −0.02 | 0.0015 | 0.0014 | 0.0013 |
| 0.00 | 0.0000 | 0.0000 | 0.0000 |
| 0.02 | 0.0015 | 0.0014 | 0.0013 |
| 0.04 | 0.0060 | 0.0055 | 0.0052 |
| 0.06 | 0.0135 | 0.0125 | 0.0116 |
| 0.08 | 0.0238 | 0.0222 | 0.0204 |
| 0.10 | 0.0368 | 0.0345 | 0.0316 |
| 0.12 | 0.0523 | 0.0492 | 0.0450 |
| 0.14 | 0.0701 | 0.0659 | 0.0604 |
| 0.16 | 0.0901 | 0.0845 | 0.0774 |
| 0.18 | 0.1121 | 0.1043 | 0.0952 |
| 0.20 | 0.1358 | 0.1252 | 0.1130 |
| 0.22 | 0.1610 | 0.1468 | 0.1300 |
| 0.24 | 0.1874 | 0.1688 | 0.1456 |

Its rises and masses are found in the same way.

| Along | Rise (meV) | Mass (mₑ) |
| --- | --- | --- |
| [−1 1 0] | 6.00 | 1.0 |
| [2 2 −1] | 5.50 | 1.1 |
| [1 1 2] | 5.20 | 1.2 |

#### Effective masses

The mass that counts for conduction averages over every valley and band that the carriers occupy. With one time τ between collisions, σ = ne²τ/m, so the calculated σ/τ and n give the tensor 1/m without any knowledge of τ.

For holes at 300 K, BoltzTraP2 returned these densities and conductivities, with σ/τ in 10¹⁶ S/(m s):

| Fermi level into the band (eV) | Holes per cm³ | xx | xy | xz | yy | yz | zz |
| --- | --- | --- | --- | --- | --- | --- | --- |
| −0.320 | 1.31×10¹⁶ | 0.0007 | 0.0002 | 0.0000 | 0.0005 | 0.0000 | 0.0001 |
| −0.300 | 2.84×10¹⁶ | 0.0014 | 0.0004 | 0.0000 | 0.0011 | 0.0000 | 0.0002 |
| −0.280 | 6.15×10¹⁶ | 0.0031 | 0.0008 | 0.0000 | 0.0025 | 0.0001 | 0.0005 |
| −0.260 | 1.33×10¹⁷ | 0.0068 | 0.0018 | 0.0001 | 0.0053 | 0.0002 | 0.0011 |
| −0.240 | 2.89×10¹⁷ | 0.0147 | 0.0038 | 0.0002 | 0.0115 | 0.0004 | 0.0024 |
| −0.220 | 6.27×10¹⁷ | 0.0319 | 0.0082 | 0.0004 | 0.0250 | 0.0008 | 0.0053 |
| −0.200 | 1.36×10¹⁸ | 0.0692 | 0.0178 | 0.0009 | 0.0542 | 0.0016 | 0.0115 |
| −0.180 | 2.94×10¹⁸ | 0.1500 | 0.0386 | 0.0019 | 0.1174 | 0.0036 | 0.0248 |
| −0.160 | 6.38×10¹⁸ | 0.3249 | 0.0836 | 0.0040 | 0.2544 | 0.0077 | 0.0538 |
| −0.140 | 1.38×10¹⁹ | 0.7030 | 0.1809 | 0.0087 | 0.5505 | 0.0167 | 0.1165 |
| −0.120 | 2.99×10¹⁹ | 1.5184 | 0.3905 | 0.0189 | 1.1891 | 0.0362 | 0.2518 |
| −0.100 | 6.46×10¹⁹ | 3.2657 | 0.8389 | 0.0409 | 2.5584 | 0.0779 | 0.5432 |

Between those rows, the 1.0×10¹⁷ holes per cm³ of a net doping of 10¹⁷ have this σ/τ, in the same unit:

```
    0.005097     0.001312     0.000063
    0.001312     0.003990     0.000121
    0.000063     0.000121     0.000843
```

Dividing by ne²/mₑ = 0.2818, also in that unit, gives 1/m in 1/mₑ:

```
    0.01809     0.00466     0.00022
    0.00466     0.01416     0.00043
    0.00022     0.00043     0.00299
```

Its principal masses are over 30 along (0.83, 0.55, 0.02), over 30 along (−0.55, 0.83, 0.03) and over 30 along (0.00, −0.04, 1.00). The conductivity mass of grains side by side is their harmonic mean, 85.1 mₑ, which says only that the band is flat and its carriers are localised. The Fermi level lies 0.267 eV from the edge, inside the gap, where one parabolic band of free electrons would hold 8.07×10¹⁴ per cm³. The density-of-states mass is therefore (1.00×10¹⁷/8.07×10¹⁴)^(2/3) = 24.9 mₑ.

With four different tenths of the k-points left out of the fit, though never the two at the edges, the conductivity mass is 86.86, 86.68, 85.48 and 86.81. Its largest change, 1.7 mₑ, is taken as the error from the sampling.

For electrons at 300 K, BoltzTraP2 returned these densities and conductivities, with σ/τ in 10¹⁶ S/(m s):

| Fermi level into the band (eV) | Electrons per cm³ | xx | xy | xz | yy | yz | zz |
| --- | --- | --- | --- | --- | --- | --- | --- |
| −0.200 | 1.39×10¹⁶ | 0.0318 | −0.0022 | −0.0009 | 0.0324 | −0.0014 | 0.0282 |
| −0.180 | 3.00×10¹⁶ | 0.0688 | −0.0049 | −0.0020 | 0.0703 | −0.0030 | 0.0612 |
| −0.160 | 6.51×10¹⁶ | 0.1492 | −0.0105 | −0.0043 | 0.1524 | −0.0066 | 0.1325 |
| −0.140 | 1.41×10¹⁷ | 0.3231 | −0.0228 | −0.0093 | 0.3300 | −0.0143 | 0.2870 |
| −0.120 | 3.05×10¹⁷ | 0.6990 | −0.0494 | −0.0200 | 0.7140 | −0.0309 | 0.6209 |
| −0.100 | 6.59×10¹⁷ | 1.5092 | −0.1067 | −0.0432 | 1.5415 | −0.0666 | 1.3402 |
| −0.080 | 1.42×10¹⁸ | 3.2438 | −0.2295 | −0.0929 | 3.3132 | −0.1430 | 2.8787 |
| −0.060 | 3.02×10¹⁸ | 6.9064 | −0.4893 | −0.1978 | 7.0545 | −0.3040 | 6.1213 |
| −0.040 | 6.33×10¹⁸ | 14.4299 | −1.0254 | −0.4127 | 14.7412 | −0.6330 | 12.7557 |
| −0.020 | 1.28×10¹⁹ | 29.1184 | −2.0825 | −0.8304 | 29.7535 | −1.2683 | 25.6018 |
| 0.000 | 2.47×10¹⁹ | 55.5390 | −4.0208 | −1.5729 | 56.7741 | −2.3851 | 48.3288 |
| +0.020 | 4.43×10¹⁹ | 98.1616 | −7.2604 | −2.7373 | 100.4120 | −4.1068 | 83.8375 |
| +0.040 | 7.34×10¹⁹ | 159.4650 | −12.1967 | −4.3186 | 163.2760 | −6.3876 | 131.9570 |

Between those rows, the 1.0×10¹⁷ electrons per cm³ of a net doping of 10¹⁷ have this σ/τ, in the same unit:

```
    0.2292    -0.0162    -0.0066
   -0.0162     0.2341    -0.0101
   -0.0066    -0.0101     0.2036
```

Dividing by ne²/mₑ = 0.2818, also in that unit, gives 1/m in 1/mₑ:

```
    0.813    -0.057    -0.023
   -0.057     0.831    -0.036
   -0.023    -0.036     0.723
```

Its principal masses are 1.1 along [−1 1 0], 1.3 along [2 2 −1] and 1.4 along [1 1 2]. The conductivity mass of grains side by side is their harmonic mean, 1.27 mₑ. The Fermi level lies 0.149 eV from the edge, inside the gap, where one parabolic band of free electrons would hold 7.90×10¹⁶ per cm³. The density-of-states mass is therefore (1.00×10¹⁷/7.90×10¹⁶)^(2/3) = 1.17 mₑ.

With four different tenths of the k-points left out of the fit, though never the two at the edges, the conductivity mass is 1.264, 1.265, 1.272 and 1.257. Its largest change, 0.010 mₑ, is taken as the error from the sampling. BoltzTraP2's four fits and sums, for both carriers, took 32 s on 4 CPUs (AMD EPYC).

Hotter carriers reach further from the edge, where a band is no longer a parabola and other valleys begin:

| Carriers | T (K) | Lightest | Middle | Heaviest | Conductivity mass | Density-of-states mass |
| --- | --- | --- | --- | --- | --- | --- |
| holes | 300 | over 30 | over 30 | over 30 | over 30 | 24.9 |
| holes | 600 | over 30 | over 30 | over 30 | over 30 | 22.6 |
| holes | 900 | over 30 | over 30 | over 30 | over 30 | 20.7 |
| electrons | 300 | 1.13 | 1.27 | 1.44 | 1.27 | 1.17 |
| electrons | 600 | 1.32 | 1.56 | 2.17 | 1.61 | 1.28 |
| electrons | 900 | 1.63 | 1.97 | 3.35 | 2.11 | 1.37 |

#### The undoped crystal

A band holds carriers as N = 2(m kT/2πħ²)^(3/2) levels at its edge would, with m the density-of-states mass above. Heat then excites nᵢ = √(N_c N_v) exp(−E_g/2kT) of each kind. The gap is 2.769 + 3.913 = 6.682 eV, with the correction from the dielectric-dependent hybrid of r²SCAN, and is kept at its value for atoms at rest. Hybrids differ in how much exact exchange they mix in, and so in the gap. In the calculation of this polymorph's optics, HSE06 widens it by 4.153 − 2.760 = 1.393 eV. That would multiply nᵢ at 300 K by exp((3.913 − 1.393) eV/2kT), which is about 1.5×10²¹, and shows how uncertain nᵢ is.

| T (K) | N_c (per cm³) | N_v (per cm³) | E_g/2kT | nᵢ (per cm³) | Fermi level above the valence top (eV) |
| --- | --- | --- | --- | --- | --- |
| 300 | 3.17×10¹⁹ | 3.11×10²¹ | 129.24 | 2.35×10⁻³⁶ | 3.400 |
| 600 | 1.02×10²⁰ | 7.64×10²¹ | 64.62 | 7.65×10⁻⁸ | 3.452 |
| 900 | 2.10×10²⁰ | 1.23×10²² | 43.08 | 314 | 3.499 |

#### The Hall effect

With one kind of carrier alone, a Hall measurement gives n/r in place of the carriers' density n. With one time between collisions, the factor r is 1 for a single parabolic band, and departs from it where bands are warped or where light and heavy carriers conduct together. The sums were taken on a mesh of 75×75×45. For each carrier, S is the sum of v²(−∂f/∂E) along an axis, in 1/mₑ, and A is that of the slopes times the band's curvature in the plane of two axes, in 1/mₑ². For a field along axis 3, r₃ = A₁₂/(S₁S₂), and likewise for the others. None is given where the carriers would have to move along an axis with a mass over 3, since they would hop. A time that changes with energy would raise r. The fit and these sums took 61 s on 16 CPUs (AMD EPYC).

For electrons, axes 1, 2 and 3 lie along [−1 1 0], [2 2 −1] and [1 1 2].

| T (K) | Per cm³ | S₁ | S₂ | S₃ | A₂₃ | A₁₃ | A₁₂ | r₁ | r₂ | r₃ |
| --- | --- | --- | --- | --- | --- | --- | --- | --- | --- | --- |
| 300 | 10¹⁷ | 0.8806 | 0.7885 | 0.6964 | 0.5598 | 0.6223 | 0.7020 | 1.02 | 1.01 | 1.01 |
| 300 | 10¹⁹ | 0.8746 | 0.7804 | 0.6872 | 0.5473 | 0.6102 | 0.6903 | 1.02 | 1.02 | 1.01 |
| 300 | 10²⁰ | 0.8271 | 0.7093 | 0.6031 | 0.4409 | 0.5100 | 0.5953 | 1.03 | 1.02 | 1.01 |
| 600 | 10¹⁷ | 0.7571 | 0.6144 | 0.4885 | 0.3361 | 0.4036 | 0.4959 | 1.13 | 1.09 | 1.07 |
| 600 | 10¹⁹ | 0.7534 | 0.6092 | 0.4823 | 0.3295 | 0.3971 | 0.4898 | 1.14 | 1.09 | 1.07 |
| 600 | 10²⁰ | 0.7219 | 0.5651 | 0.4295 | 0.2747 | 0.3432 | 0.4391 | 1.16 | 1.11 | 1.08 |
| 900 | 10¹⁷ | 0.6135 | 0.4671 | 0.3409 | 0.2052 | 0.2626 | 0.3466 | 1.35 | 1.26 | 1.21 |
| 900 | 10¹⁹ | 0.6106 | 0.4638 | 0.3375 | 0.2020 | 0.2593 | 0.3431 | 1.35 | 1.26 | 1.21 |
| 900 | 10²⁰ | 0.5848 | 0.4358 | 0.3082 | 0.1752 | 0.2310 | 0.3140 | 1.39 | 1.28 | 1.23 |

### Ordering S45

#### The bands

The cell, in Å, is the one relaxed in r²SCAN+rVV10, with 48 atoms. Tensors below are in its Cartesian frame, directions in square brackets are the nearest short multiples of its vectors, within 8°, and k-points are fractions of its reciprocal vectors.

```
    7.3935    -0.0378     0.0161
    0.6647     7.3692     0.0144
    2.5125     2.2923    12.1099
```

The density was found in r²SCAN without spin–orbit coupling, in VASP, with plane waves to 500 eV on a 4×4×2 mesh. rVV10, which serves the forces, is left out.

VASP printed these iterations, with the energy, its change and the residuals:

```
       N       E                     dE             d eps       ncg     rms          rms(c)
DAV:   1    -0.655900377694E+03   -0.65590E+03   -0.67260E+00 16144   0.268E+01    0.314E+01
DAV:   2    -0.655789559026E+03    0.11082E+00   -0.83842E-01 19672   0.996E+00    0.232E+01
DAV:   3    -0.655838902175E+03   -0.49343E-01   -0.39344E-01 19176   0.854E+00    0.822E+00
DAV:   4    -0.655800154989E+03    0.38747E-01   -0.19552E-01 19920   0.598E+00    0.162E+00
DAV:   5    -0.655799766552E+03    0.38844E-03   -0.23786E-02 18440   0.795E-01    0.310E-01
DAV:   6    -0.655799021823E+03    0.74473E-03   -0.17899E-03 15864   0.451E-01    0.310E-01
DAV:   7    -0.655799509017E+03   -0.48719E-03   -0.16395E-04  7584   0.227E-01    0.139E-01
DAV:   8    -0.655799488304E+03    0.20713E-04   -0.10557E-04  7312   0.970E-02    0.145E-02
DAV:   9    -0.655799471678E+03    0.16626E-04   -0.48798E-05  6160   0.873E-02    0.988E-03
DAV:  10    -0.655799435542E+03    0.36136E-04   -0.24969E-05  6064   0.661E-02    0.118E-02
DAV:  11    -0.655799413756E+03    0.21786E-04   -0.18940E-05  5888   0.625E-02    0.951E-03
DAV:  12    -0.655799413846E+03   -0.89531E-07   -0.15018E-05  5888   0.502E-02
   1 F= -.65579941E+03 E0= -.65579941E+03  d E =-.413300-175
```

Transport needs the bands' slopes within a few kT of each edge, which a uniform mesh smooths over where a valley is narrow. So the levels were found on a 6×6×4 mesh, and its spacing was then halved, up to three times, wherever a band bends sharply near an edge. That gave 83 distinct k-points, 76 of them on the uniform mesh. 60 valence and 5 conduction bands come within 1.2 eV of the edges, and BoltzTraP2 fitted each by a Fourier series that reaches 89 Å in real space. The density, the levels and the fit took 4616 s on 16 CPUs (AMD EPYC).

These are the levels in eV that VASP returned at those k-points, beginning with the nearest to either edge. V1 is the highest valence level and C1 the lowest conduction level.

| k | V3 | V2 | V1 | C1 | C2 | C3 |
| --- | --- | --- | --- | --- | --- | --- |
| (0, 0, 0) | −2.6031 | −2.5630 | −2.5307 | 0.1641 | 0.7445 | 1.2093 |
| (0, 0, 0.125) | −2.6030 | −2.5631 | −2.5312 | 0.1765 | 0.7263 | 1.2090 |
| (0, 0.083, 0) | −2.6047 | −2.5634 | −2.5319 | 0.1830 | 0.7462 | 1.1446 |
| (0, 0, 0.25) | −2.6027 | −2.5635 | −2.5320 | 0.2094 | 0.6808 | 1.2086 |
| (0, 0.083, 0.125) | −2.6049 | −2.5638 | −2.5322 | 0.1906 | 0.7350 | 1.1447 |
| (0, 0, 0.5) | −2.6028 | −2.5643 | −2.5332 | 0.2675 | 0.6075 | 1.2082 |
| (0, 0.167, 0.25) | −2.6104 | −2.5663 | −2.5338 | 0.2630 | 0.7137 | 1.0642 |
| (0.083, 0, 0) | −2.6048 | −2.5633 | −2.5341 | 0.1832 | 0.7486 | 1.1447 |
| (0, 0.167, 0) | −2.6112 | −2.5650 | −2.5342 | 0.2363 | 0.7504 | 1.0638 |
| (0, 0.167, 0.5) | −2.6085 | −2.5666 | −2.5348 | 0.3241 | 0.6344 | 1.0642 |
| (0.083, 0, 0.125) | −2.6053 | −2.5638 | −2.5348 | 0.1914 | 0.7337 | 1.1445 |
| (0, 0.333, 0.5) | −2.6264 | −2.5702 | −2.5350 | 0.4726 | 0.6863 | 0.8868 |
| (0, 0.167, −0.25) | −2.6087 | −2.5651 | −2.5351 | 0.2880 | 0.6791 | 1.0639 |
| (0, 0.333, 0.25) | −2.6283 | −2.5699 | −2.5353 | 0.4235 | 0.7523 | 0.8818 |
| (0, 0.5, 0.25) | −2.6444 | −2.5708 | −2.5357 | 0.6104 | 0.6807 | 0.7809 |
| (0, 0.5, 0.5) | −2.6416 | −2.5710 | −2.5357 | 0.6381 | 0.6758 | 0.7551 |
| (0, 0.333, −0.25) | −2.6311 | −2.5690 | −2.5358 | 0.4609 | 0.6960 | 0.8905 |
| (0, 0.5, 0) | −2.6471 | −2.5710 | −2.5358 | 0.5930 | 0.6782 | 0.8043 |
| (0, 0.333, 0) | −2.6339 | −2.5688 | −2.5359 | 0.4154 | 0.7566 | 0.8875 |
| (0.167, −0.333, −0.25) | −2.6195 | −2.5792 | −2.5366 | 0.5209 | 0.7752 | 0.7857 |
| (0.167, −0.167, −0.25) | −2.6129 | −2.5695 | −2.5371 | 0.3582 | 0.7338 | 0.9302 |
| (0.167, −0.333, 0) | −2.6219 | −2.5774 | −2.5372 | 0.5078 | 0.7660 | 0.8060 |
| (0.167, −0.333, 0.5) | −2.6212 | −2.5783 | −2.5372 | 0.5693 | 0.7085 | 0.7928 |
| (0.167, −0.167, 0) | −2.6139 | −2.5678 | −2.5372 | 0.3252 | 0.7719 | 0.9298 |
| (0.167, −0.333, 0.25) | −2.6237 | −2.5767 | −2.5379 | 0.5489 | 0.7197 | 0.7997 |
| (0.083, 0.083, 0) | −2.6064 | −2.5646 | −2.5387 | 0.1956 | 0.7478 | 1.2019 |
| (0.167, −0.167, 0.25) | −2.6143 | −2.5679 | −2.5388 | 0.3635 | 0.7148 | 0.9298 |
| (0.167, −0.167, 0.5) | −2.6131 | −2.5699 | −2.5388 | 0.4069 | 0.6675 | 0.9299 |
| (0.083, 0.083, 0.125) | −2.6076 | −2.5652 | −2.5390 | 0.1995 | 0.7396 | 1.2016 |
| (0.167, 0.5, 0.5) | −2.6389 | −2.5801 | −2.5412 | 0.6129 | 0.7190 | 0.8066 |
| (0.167, 0.5, −0.25) | −2.6386 | −2.5809 | −2.5415 | 0.6215 | 0.6859 | 0.8344 |
| (0.167, 0.5, 0.25) | −2.6416 | −2.5811 | −2.5419 | 0.5878 | 0.7568 | 0.7946 |
| (0.167, 0.5, 0) | −2.6412 | −2.5817 | −2.5420 | 0.5914 | 0.7175 | 0.8339 |
| (0.167, 0, −0.25) | −2.6088 | −2.5670 | −2.5432 | 0.2865 | 0.6970 | 1.0627 |
| (0.167, 0, 0) | −2.6084 | −2.5658 | −2.5434 | 0.2375 | 0.7596 | 1.0641 |
| (0.167, 0, 0.5) | −2.6097 | −2.5675 | −2.5440 | 0.3250 | 0.6415 | 1.0624 |
| (0.167, 0, 0.25) | −2.6101 | −2.5661 | −2.5443 | 0.2661 | 0.7120 | 1.0635 |
| (0.167, 0.333, 0.5) | −2.6309 | −2.5784 | −2.5485 | 0.4601 | 0.7034 | 1.0033 |
| (0.167, 0.333, −0.25) | −2.6337 | −2.5780 | −2.5492 | 0.4590 | 0.7071 | 1.0039 |
| (0.167, 0.333, 0.25) | −2.6381 | −2.5785 | −2.5493 | 0.4203 | 0.7569 | 0.9997 |
| (0.167, 0.333, 0) | −2.6417 | −2.5778 | −2.5499 | 0.4199 | 0.7600 | 1.0009 |
| (0.167, 0.167, 0.5) | −2.6133 | −2.5720 | −2.5530 | 0.3480 | 0.6604 | 1.1792 |
| (0.167, 0.167, 0.25) | −2.6162 | −2.5716 | −2.5531 | 0.2922 | 0.7316 | 1.1803 |
| (0.333, −0.333, 0) | −2.6239 | −2.5843 | −2.5537 | 0.6660 | 0.7003 | 0.8292 |
| (0.167, 0.167, −0.25) | −2.6109 | −2.5713 | −2.5540 | 0.3299 | 0.6897 | 1.1798 |
| (0.167, 0.167, 0) | −2.6145 | −2.5711 | −2.5542 | 0.2794 | 0.7572 | 1.1810 |
| (0.333, −0.333, −0.25) | −2.6241 | −2.5852 | −2.5542 | 0.6741 | 0.7015 | 0.8253 |
| (0.333, −0.333, 0.25) | −2.6262 | −2.5837 | −2.5544 | 0.6899 | 0.7095 | 0.7885 |
| (0.333, 0.5, −0.25) | −2.6260 | −2.5883 | −2.5549 | 0.6129 | 0.7490 | 0.9493 |
| (0.333, −0.333, 0.5) | −2.6262 | −2.5846 | −2.5549 | 0.6916 | 0.7275 | 0.7745 |
| (0.333, 0.5, 0) | −2.6261 | −2.5901 | −2.5556 | 0.6034 | 0.7620 | 0.9433 |
| (0.333, −0.167, 0.25) | −2.6248 | −2.5750 | −2.5561 | 0.5365 | 0.7626 | 0.7893 |
| (0.333, 0.5, 0.5) | −2.6291 | −2.5900 | −2.5562 | 0.6062 | 0.7622 | 0.9414 |
| (0.333, −0.167, 0.5) | −2.6239 | −2.5764 | −2.5563 | 0.5742 | 0.7284 | 0.7856 |
| (0.333, −0.167, 0) | −2.6235 | −2.5763 | −2.5565 | 0.5120 | 0.7709 | 0.8197 |
| (0.333, 0.5, 0.25) | −2.6290 | −2.5918 | −2.5568 | 0.5978 | 0.7751 | 0.9348 |
| (0.333, −0.167, −0.25) | −2.6233 | −2.5777 | −2.5568 | 0.5403 | 0.7593 | 0.8027 |
| (0.333, 0.333, −0.25) | −2.6325 | −2.5902 | −2.5615 | 0.5222 | 0.7461 | 1.1228 |
| (0.333, 0.333, 0.5) | −2.6324 | −2.5917 | −2.5618 | 0.5185 | 0.7469 | 1.1229 |
| (0.333, 0.333, 0) | −2.6342 | −2.5908 | −2.5629 | 0.4988 | 0.7770 | 1.1240 |
| (0.333, 0.333, 0.25) | −2.6342 | −2.5922 | −2.5629 | 0.4955 | 0.7773 | 1.1240 |
| (0.5, 0.5, 0) | −2.6195 | −2.5867 | −2.5631 | 0.6129 | 0.7764 | 1.0957 |
| (0.5, 0.333, −0.25) | −2.6237 | −2.5906 | −2.5637 | 0.6123 | 0.7700 | 0.9338 |
| (0.5, 0.5, 0.25) | −2.6221 | −2.5876 | −2.5643 | 0.6108 | 0.7795 | 1.0956 |
| (0.5, 0.333, 0) | −2.6229 | −2.5911 | −2.5650 | 0.6037 | 0.7734 | 0.9440 |
| (0.5, 0.333, 0.5) | −2.6252 | −2.5924 | −2.5652 | 0.6078 | 0.7748 | 0.9368 |
| (0.5, 0.5, 0.5) | −2.6243 | −2.5888 | −2.5653 | 0.6087 | 0.7825 | 1.0953 |
| (0.333, 0, 0.5) | −2.6065 | −2.5735 | −2.5658 | 0.4768 | 0.7129 | 0.8798 |
| (0.5, 0.333, 0.25) | −2.6245 | −2.5927 | −2.5663 | 0.5998 | 0.7780 | 0.9471 |
| (0.333, 0, −0.25) | −2.6071 | −2.5755 | −2.5665 | 0.4574 | 0.7446 | 0.8810 |
| (0.5, 0.167, 0.5) | −2.6126 | −2.5901 | −2.5669 | 0.6207 | 0.7582 | 0.7871 |
| (0.333, 0, 0.25) | −2.6045 | −2.5731 | −2.5673 | 0.4335 | 0.7590 | 0.8857 |
| (0.5, 0.167, −0.25) | −2.6132 | −2.5915 | −2.5676 | 0.6183 | 0.7357 | 0.8135 |
| (0.333, 0, 0) | −2.6051 | −2.5751 | −2.5681 | 0.4196 | 0.7835 | 0.8899 |
| (0.333, 0.167, 0.5) | −2.6085 | −2.5897 | −2.5684 | 0.4625 | 0.7217 | 0.9975 |
| (0.5, 0.167, 0.25) | −2.6124 | −2.5914 | −2.5693 | 0.5989 | 0.7430 | 0.8346 |
| (0.333, 0.167, 0.25) | −2.6086 | −2.5893 | −2.5694 | 0.4252 | 0.7671 | 1.0024 |
| (0.333, 0.167, −0.25) | −2.6088 | −2.5911 | −2.5700 | 0.4575 | 0.7364 | 0.9959 |
| (0.5, 0.167, 0) | −2.6125 | −2.5925 | −2.5701 | 0.5970 | 0.7313 | 0.8501 |
| (0.333, 0.167, 0) | −2.6090 | −2.5908 | −2.5709 | 0.4221 | 0.7804 | 1.0015 |
| (0.5, 0, 0.5) | −2.5938 | −2.5837 | −2.5744 | 0.6674 | 0.6840 | 0.7532 |
| (0.5, 0, 0.25) | −2.5932 | −2.5859 | −2.5763 | 0.6302 | 0.6815 | 0.8011 |
| (0.5, 0, 0) | −2.5925 | −2.5883 | −2.5787 | 0.6084 | 0.6770 | 0.8367 |

BoltzTraP2 returned −2.5307 eV for the valence band's top and 0.1641 eV for the conduction band's bottom. Their difference is a gap of 2.695 eV, against 2.684 eV in the run that relaxed the cell, which had rVV10 and other settings. A semilocal gap is too narrow, and a hybrid functional widens it by mixing in exact exchange. In separate runs in our DFT code, the dielectric-dependent hybrid of r²SCAN made this state's gap 3.929 eV wider than r²SCAN did, so for transport the two sides were moved that much further apart. That matters only for carriers that heat excites across it, and leaves the masses as they are.

A series can swing between its points, so 24 further k-points beside the edges were calculated and kept out of the fit:

| k | V1 calculated | V1 fitted | C1 calculated | C1 fitted |
| --- | --- | --- | --- | --- |
| (0.005, −0.012, −0.011) | −2.5307 | −2.5307 | 0.1646 | 0.1646 |
| (−0.026, −0.009, 0.028) | −2.5312 | −2.5312 | 0.1670 | 0.1670 |
| (−0.016, 0.032, −0.071) | −2.5309 | −2.5310 | 0.1726 | 0.1727 |
| (−0.068, 0.059, 0.057) | −2.5316 | −2.5316 | 0.1921 | 0.1926 |
| (0.005, −0.012, 0.239) | −2.5319 | −2.5320 | 0.2072 | 0.2071 |
| (−0.026, −0.009, 0.278) | −2.5323 | −2.5325 | 0.2229 | 0.2235 |
| (−0.016, 0.032, 0.179) | −2.5314 | −2.5314 | 0.1914 | 0.1917 |
| (−0.068, 0.059, 0.307) | −2.5329 | −2.5326 | 0.2507 | 0.2530 |
| (0.005, −0.012, 0.489) | −2.5331 | −2.5332 | 0.2678 | 0.2678 |
| (−0.026, −0.009, −0.472) | −2.5335 | −2.5336 | 0.2671 | 0.2677 |
| (−0.016, 0.032, 0.429) | −2.5330 | −2.5329 | 0.2633 | 0.2643 |
| (−0.068, 0.059, −0.443) | −2.5339 | −2.5339 | 0.2850 | 0.2857 |
| (0.005, 0.155, −0.011) | −2.5343 | −2.5343 | 0.2271 | 0.2277 |
| (−0.026, 0.158, 0.028) | −2.5327 | −2.5325 | 0.2337 | 0.2331 |
| (−0.016, 0.199, −0.071) | −2.5343 | −2.5342 | 0.2759 | 0.2737 |
| (−0.068, 0.226, 0.057) | −2.5327 | −2.5325 | 0.3129 | 0.3058 |
| (0.005, 0.155, 0.239) | −2.5340 | −2.5339 | 0.2513 | 0.2521 |
| (−0.026, 0.158, 0.278) | −2.5328 | −2.5324 | 0.2716 | 0.2723 |
| (−0.016, 0.199, 0.179) | −2.5334 | −2.5334 | 0.2771 | 0.2726 |
| (−0.068, 0.226, 0.307) | −2.5323 | −2.5322 | 0.3511 | 0.3457 |
| (0.171, −0.012, −0.011) | −2.5432 | −2.5433 | 0.2443 | 0.2439 |
| (0.14, −0.009, 0.028) | −2.5395 | −2.5396 | 0.2175 | 0.2180 |
| (0.15, 0.032, −0.071) | −2.5434 | −2.5434 | 0.2310 | 0.2322 |
| (0.099, 0.059, 0.057) | −2.5392 | −2.5390 | 0.1938 | 0.1935 |

Over all the bands, weighted by how near each level is to its edge, the root mean square miss is 1.0 meV. The series doesn't overshoot the calculated edges.

#### Valleys and band edges

A valley is a minimum of a band's distance from the gap. Minima with a barrier of under 15 meV between them count as one valley, which is placed at a point of symmetry if it holds one, and its depth is that of its lowest point. These lie within 0.3 eV of their edge. Copies are those that symmetry makes, less any that are joined in that way, and more copies or bands hold more carriers at the same energy.

| Carriers | k | Depth (eV) | Copies | Bands |
| --- | --- | --- | --- | --- |
| holes | (0, 0, 0) | 0.000 | 1 | 1 |
| holes | (0, 0, 0) | 0.032 | 1 | 1 |
| holes | (0.5, 0, 0) | 0.062 | 1 | 1 |
| holes | (0, 0, 0) | 0.112 | 1 | 1 |
| holes | (0, 0, 0.5) | 0.131 | 1 | 1 |
| holes | (0, 0, 0.5) | 0.151 | 1 | 1 |
| holes | (0, 0, 0) | 0.159 | 1 | 4 |
| holes | (0, 0, 0) | 0.218 | 1 | 2 |
| holes | (0.5, 0, 0) | 0.246 | 1 | 1 |
| holes | (0, 0, 0) | 0.261 | 1 | 1 |
| electrons | (0, 0, 0) | 0.000 | 1 | 1 |

The highest valence band is 0.05 eV wide among the calculated points, and the lowest conduction band 0.53 eV.

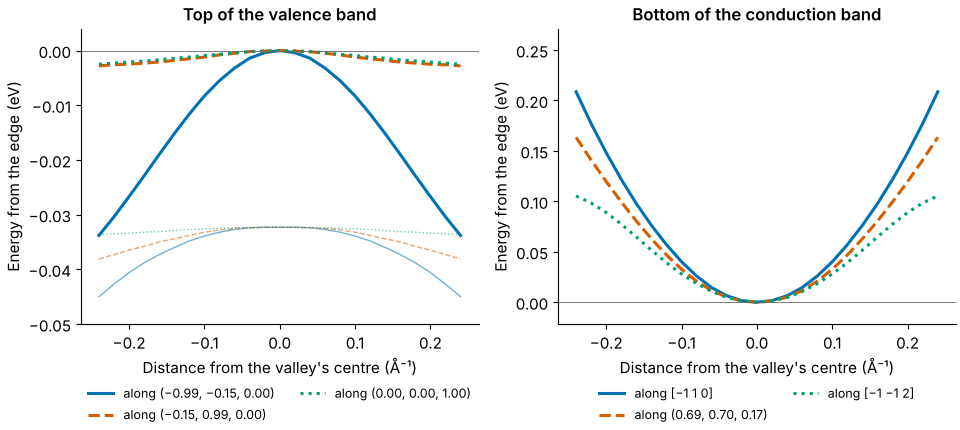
The interpolated bands of state S45 of TaBi6SbF40 near each edge, in r²SCAN, along the three principal axes of that side's conductivity. Thick lines are the band at the edge, and thin ones any of the next three that come into view. The two panels have their own scales.

The band at the holes' edge, in eV from that edge, through k = (0, 0, 0):

| Distance (Å⁻¹) | Along (−0.99, −0.15, 0.00) | Along (−0.15, 0.99, 0.00) | Along (0.00, 0.00, 1.00) |
| --- | --- | --- | --- |
| −0.24 | −0.0338 | −0.0028 | −0.0025 |
| −0.22 | −0.0304 | −0.0026 | −0.0023 |
| −0.20 | −0.0267 | −0.0025 | −0.0021 |
| −0.18 | −0.0229 | −0.0023 | −0.0019 |
| −0.16 | −0.0190 | −0.0021 | −0.0017 |
| −0.14 | −0.0152 | −0.0018 | −0.0014 |
| −0.12 | −0.0116 | −0.0015 | −0.0012 |
| −0.10 | −0.0083 | −0.0012 | −0.0009 |
| −0.08 | −0.0055 | −0.0008 | −0.0007 |
| −0.06 | −0.0032 | −0.0005 | −0.0004 |
| −0.04 | −0.0014 | −0.0002 | −0.0002 |
| −0.02 | −0.0004 | −0.0001 | −0.0001 |
| 0.00 | 0.0000 | 0.0000 | 0.0000 |
| 0.02 | −0.0004 | −0.0001 | −0.0001 |
| 0.04 | −0.0014 | −0.0002 | −0.0002 |
| 0.06 | −0.0032 | −0.0005 | −0.0004 |
| 0.08 | −0.0055 | −0.0008 | −0.0007 |
| 0.10 | −0.0083 | −0.0012 | −0.0009 |
| 0.12 | −0.0116 | −0.0015 | −0.0012 |
| 0.14 | −0.0152 | −0.0018 | −0.0014 |
| 0.16 | −0.0190 | −0.0021 | −0.0017 |
| 0.18 | −0.0229 | −0.0023 | −0.0019 |
| 0.20 | −0.0267 | −0.0025 | −0.0021 |
| 0.22 | −0.0304 | −0.0026 | −0.0023 |
| 0.24 | −0.0338 | −0.0028 | −0.0025 |

Its rise is its mean move away from the gap at ±0.04 Å⁻¹, and a parabola has m/mₑ = 3.81 eV Å² × k² over that rise. These masses are the fitted series' at this one point, and the next section's average over all the warm carriers.

| Along | Rise (meV) | Mass (mₑ) |
| --- | --- | --- |
| (−0.99, −0.15, 0.00) | 1.40 | 4.4 |
| (−0.15, 0.99, 0.00) | 0.20 | flat |
| (0.00, 0.00, 1.00) | 0.20 | flat |

The band at the electrons' edge, in eV from that edge, through k = (0, 0, 0):

| Distance (Å⁻¹) | Along [−1 1 0] | Along (0.69, 0.70, 0.17) | Along [−1 −1 2] |
| --- | --- | --- | --- |
| −0.24 | 0.2086 | 0.1634 | 0.1053 |
| −0.22 | 0.1771 | 0.1409 | 0.0984 |
| −0.20 | 0.1482 | 0.1196 | 0.0889 |
| −0.18 | 0.1217 | 0.0994 | 0.0774 |
| −0.16 | 0.0977 | 0.0804 | 0.0647 |
| −0.14 | 0.0762 | 0.0629 | 0.0516 |
| −0.12 | 0.0570 | 0.0468 | 0.0392 |
| −0.10 | 0.0401 | 0.0327 | 0.0280 |
| −0.08 | 0.0259 | 0.0208 | 0.0184 |
| −0.06 | 0.0145 | 0.0115 | 0.0106 |
| −0.04 | 0.0064 | 0.0050 | 0.0048 |
| −0.02 | 0.0016 | 0.0012 | 0.0012 |
| 0.00 | 0.0000 | 0.0000 | 0.0000 |
| 0.02 | 0.0016 | 0.0012 | 0.0012 |
| 0.04 | 0.0064 | 0.0050 | 0.0048 |
| 0.06 | 0.0145 | 0.0115 | 0.0106 |
| 0.08 | 0.0259 | 0.0208 | 0.0184 |
| 0.10 | 0.0401 | 0.0327 | 0.0280 |
| 0.12 | 0.0570 | 0.0468 | 0.0392 |
| 0.14 | 0.0762 | 0.0629 | 0.0516 |
| 0.16 | 0.0977 | 0.0804 | 0.0647 |
| 0.18 | 0.1217 | 0.0994 | 0.0774 |
| 0.20 | 0.1482 | 0.1196 | 0.0889 |
| 0.22 | 0.1771 | 0.1409 | 0.0984 |
| 0.24 | 0.2086 | 0.1634 | 0.1053 |

Its rises and masses are found in the same way.

| Along | Rise (meV) | Mass (mₑ) |
| --- | --- | --- |
| [−1 1 0] | 6.40 | 0.95 |
| (0.69, 0.70, 0.17) | 5.00 | 1.2 |
| [−1 −1 2] | 4.80 | 1.3 |

#### Effective masses

The mass that counts for conduction averages over every valley and band that the carriers occupy. With one time τ between collisions, σ = ne²τ/m, so the calculated σ/τ and n give the tensor 1/m without any knowledge of τ.

For holes at 300 K, BoltzTraP2 returned these densities and conductivities, with σ/τ in 10¹⁶ S/(m s):

| Fermi level into the band (eV) | Holes per cm³ | xx | xy | xz | yy | yz | zz |
| --- | --- | --- | --- | --- | --- | --- | --- |
| −0.310 | 1.33×10¹⁶ | 0.0014 | 0.0002 | 0.0000 | 0.0004 | 0.0000 | 0.0000 |
| −0.290 | 2.88×10¹⁶ | 0.0031 | 0.0004 | 0.0000 | 0.0008 | 0.0000 | 0.0000 |
| −0.270 | 6.25×10¹⁶ | 0.0067 | 0.0008 | 0.0000 | 0.0017 | 0.0000 | 0.0001 |
| −0.250 | 1.36×10¹⁷ | 0.0146 | 0.0017 | 0.0000 | 0.0037 | 0.0000 | 0.0002 |
| −0.230 | 2.94×10¹⁷ | 0.0317 | 0.0038 | 0.0000 | 0.0080 | 0.0000 | 0.0004 |
| −0.210 | 6.37×10¹⁷ | 0.0686 | 0.0082 | 0.0001 | 0.0172 | 0.0000 | 0.0008 |
| −0.190 | 1.38×10¹⁸ | 0.1488 | 0.0178 | 0.0001 | 0.0374 | 0.0000 | 0.0018 |
| −0.170 | 2.99×10¹⁸ | 0.3222 | 0.0385 | 0.0003 | 0.0810 | 0.0000 | 0.0039 |
| −0.150 | 6.48×10¹⁸ | 0.6974 | 0.0834 | 0.0006 | 0.1754 | −0.0001 | 0.0085 |
| −0.130 | 1.40×10¹⁹ | 1.5066 | 0.1803 | 0.0013 | 0.3794 | −0.0002 | 0.0184 |
| −0.110 | 3.03×10¹⁹ | 3.2421 | 0.3886 | 0.0027 | 0.8189 | −0.0004 | 0.0398 |
| −0.090 | 6.51×10¹⁹ | 6.9191 | 0.8317 | 0.0057 | 1.7585 | −0.0009 | 0.0855 |

Between those rows, the 1.0×10¹⁷ holes per cm³ of a net doping of 10¹⁷ have this σ/τ, in the same unit:

```
    0.010781     0.001289     0.000009
    0.001289     0.002708    -0.000001
    0.000009    -0.000001     0.000131
```

Dividing by ne²/mₑ = 0.2818, also in that unit, gives 1/m in 1/mₑ:

```
    0.03826     0.00457     0.00003
    0.00457     0.00961    -0.00001
    0.00003    -0.00001     0.00047
```

Its principal masses are 26 along (0.99, 0.15, 0.00), over 30 along (−0.15, 0.99, 0.00) and over 30 along (0.00, 0.00, 1.00). The conductivity mass of grains side by side is their harmonic mean, 62.1 mₑ, which says only that the band is flat and its carriers are localised. The Fermi level lies 0.258 eV from the edge, inside the gap, where one parabolic band of free electrons would hold 1.17×10¹⁵ per cm³. The density-of-states mass is therefore (1.00×10¹⁷/1.17×10¹⁵)^(2/3) = 19.4 mₑ.

With four different tenths of the k-points left out of the fit, though never the two at the edges, the conductivity mass is 62.81, 62.34, 62.27 and 62.37. Its largest change, 0.75 mₑ, is taken as the error from the sampling.

For electrons at 300 K, BoltzTraP2 returned these densities and conductivities, with σ/τ in 10¹⁶ S/(m s):

| Fermi level into the band (eV) | Electrons per cm³ | xx | xy | xz | yy | yz | zz |
| --- | --- | --- | --- | --- | --- | --- | --- |
| −0.200 | 1.42×10¹⁶ | 0.0347 | −0.0038 | 0.0012 | 0.0347 | 0.0006 | 0.0237 |
| −0.180 | 3.09×10¹⁶ | 0.0753 | −0.0082 | 0.0026 | 0.0752 | 0.0013 | 0.0515 |
| −0.160 | 6.69×10¹⁶ | 0.1631 | −0.0177 | 0.0056 | 0.1630 | 0.0029 | 0.1115 |
| −0.140 | 1.45×10¹⁷ | 0.3533 | −0.0383 | 0.0122 | 0.3530 | 0.0062 | 0.2415 |
| −0.120 | 3.13×10¹⁷ | 0.7644 | −0.0829 | 0.0264 | 0.7639 | 0.0134 | 0.5224 |
| −0.100 | 6.77×10¹⁷ | 1.6504 | −0.1790 | 0.0570 | 1.6492 | 0.0289 | 1.1271 |
| −0.080 | 1.46×10¹⁸ | 3.5470 | −0.3848 | 0.1227 | 3.5446 | 0.0621 | 2.4195 |
| −0.060 | 3.10×10¹⁸ | 7.5515 | −0.8198 | 0.2615 | 7.5465 | 0.1325 | 5.1378 |
| −0.040 | 6.50×10¹⁸ | 15.7758 | −1.7150 | 0.5474 | 15.7668 | 0.2778 | 10.6763 |
| −0.020 | 1.32×10¹⁹ | 31.8283 | −3.4709 | 1.1085 | 31.8166 | 0.5635 | 21.3111 |
| 0.000 | 2.54×10¹⁹ | 60.6982 | −6.6649 | 2.1228 | 60.7027 | 1.0807 | 39.8322 |
| +0.020 | 4.57×10¹⁹ | 107.3110 | −11.9500 | 3.7554 | 107.4130 | 1.9088 | 67.9842 |
| +0.040 | 7.61×10¹⁹ | 174.6030 | −19.9426 | 6.0406 | 175.0360 | 3.0420 | 104.4600 |

Between those rows, the 1.0×10¹⁷ electrons per cm³ of a net doping of 10¹⁷ have this σ/τ, in the same unit:

```
    0.2439    -0.0264     0.0084
   -0.0264     0.2437     0.0043
    0.0084     0.0043     0.1667
```

Dividing by ne²/mₑ = 0.2818, also in that unit, gives 1/m in 1/mₑ:

```
    0.866    -0.094     0.030
   -0.094     0.865     0.015
    0.030     0.015     0.592
```

Its principal masses are 1.0 along [1 −1 0], 1.3 along (0.69, 0.70, 0.17) and 1.7 along [−1 −1 2]. The conductivity mass of grains side by side is their harmonic mean, 1.29 mₑ. The Fermi level lies 0.150 eV from the edge, inside the gap, where one parabolic band of free electrons would hold 7.69×10¹⁶ per cm³. The density-of-states mass is therefore (1.00×10¹⁷/7.69×10¹⁶)^(2/3) = 1.19 mₑ.

With four different tenths of the k-points left out of the fit, though never the two at the edges, the conductivity mass is 1.299, 1.303, 1.300 and 1.288. Its largest change, 0.011 mₑ, is taken as the error from the sampling. BoltzTraP2's four fits and sums, for both carriers, took 42 s on 4 CPUs (Intel Xeon @ 2.80GHz).

Hotter carriers reach further from the edge, where a band is no longer a parabola and other valleys begin:

| Carriers | T (K) | Lightest | Middle | Heaviest | Conductivity mass | Density-of-states mass |
| --- | --- | --- | --- | --- | --- | --- |
| holes | 300 | 25.7 | over 30 | over 30 | over 30 | 19.4 |
| holes | 600 | over 30 | over 30 | over 30 | over 30 | 16.6 |
| holes | 900 | over 30 | over 30 | over 30 | over 30 | 15.7 |
| electrons | 300 | 1.04 | 1.29 | 1.71 | 1.29 | 1.19 |
| electrons | 600 | 1.15 | 1.51 | 2.86 | 1.59 | 1.29 |
| electrons | 900 | 1.26 | 1.76 | 4.47 | 1.89 | 1.35 |

#### The undoped crystal

A band holds carriers as N = 2(m kT/2πħ²)^(3/2) levels at its edge would, with m the density-of-states mass above. Heat then excites nᵢ = √(N_c N_v) exp(−E_g/2kT) of each kind. The gap is 2.695 + 3.929 = 6.624 eV, with the correction from the dielectric-dependent hybrid of r²SCAN, and is kept at its value for atoms at rest. Hybrids differ in how much exact exchange they mix in, and so in the gap. In the calculation of this polymorph's optics, HSE06 widens it by 4.153 − 2.760 = 1.393 eV. That would multiply nᵢ at 300 K by exp((3.929 − 1.393) eV/2kT), which is about 2.0×10²¹, and shows how uncertain nᵢ is.

| T (K) | N_c (per cm³) | N_v (per cm³) | E_g/2kT | nᵢ (per cm³) | Fermi level above the valence top (eV) |
| --- | --- | --- | --- | --- | --- |
| 300 | 3.26×10¹⁹ | 2.15×10²¹ | 128.11 | 6.10×10⁻³⁶ | 3.366 |
| 600 | 1.04×10²⁰ | 4.80×10²¹ | 64.06 | 1.07×10⁻⁷ | 3.411 |
| 900 | 2.05×10²⁰ | 8.12×10²¹ | 42.70 | 367 | 3.455 |

#### The Hall effect

With one kind of carrier alone, a Hall measurement gives n/r in place of the carriers' density n. With one time between collisions, the factor r is 1 for a single parabolic band, and departs from it where bands are warped or where light and heavy carriers conduct together. The sums were taken on a mesh of 75×75×45. For each carrier, S is the sum of v²(−∂f/∂E) along an axis, in 1/mₑ, and A is that of the slopes times the band's curvature in the plane of two axes, in 1/mₑ². For a field along axis 3, r₃ = A₁₂/(S₁S₂), and likewise for the others. None is given where the carriers would have to move along an axis with a mass over 3, since they would hop. A time that changes with energy would raise r. The fit and these sums took 38 s on 16 CPUs (AMD EPYC).

For electrons, axes 1, 2 and 3 lie along [−1 1 0], (0.69, 0.70, 0.17) and [−1 −1 2].

| T (K) | Per cm³ | S₁ | S₂ | S₃ | A₂₃ | A₁₃ | A₁₂ | r₁ | r₂ | r₃ |
| --- | --- | --- | --- | --- | --- | --- | --- | --- | --- | --- |
| 300 | 10¹⁷ | 0.9594 | 0.7769 | 0.5860 | 0.4676 | 0.5758 | 0.7522 | 1.03 | 1.02 | 1.01 |
| 300 | 10¹⁹ | 0.9519 | 0.7700 | 0.5722 | 0.4532 | 0.5584 | 0.7398 | 1.03 | 1.03 | 1.01 |
| 300 | 10²⁰ | 0.8964 | 0.7115 | 0.4540 | 0.3360 | 0.4198 | 0.6427 | 1.04 | 1.03 | 1.01 |
| 600 | 10¹⁷ | 0.8725 | 0.6610 | 0.3523 | 0.2610 | 0.3296 | 0.5861 | 1.13 | 1.07 | 1.02 |
| 600 | 10¹⁹ | 0.8700 | 0.6576 | 0.3455 | 0.2549 | 0.3224 | 0.5812 | 1.13 | 1.07 | 1.02 |
| 600 | 10²⁰ | 0.8506 | 0.6296 | 0.2891 | 0.2067 | 0.2650 | 0.5429 | 1.15 | 1.08 | 1.01 |
| 900 | 10¹⁷ | 0.7965 | 0.5646 | 0.2293 | 0.1610 | 0.2076 | 0.4742 | 1.26 | 1.14 | 1.05 |
| 900 | 10¹⁹ | 0.7948 | 0.5623 | 0.2259 | 0.1582 | 0.2043 | 0.4715 | 1.26 | 1.14 | 1.06 |
| 900 | 10²⁰ | 0.7802 | 0.5428 | 0.1980 | 0.1355 | 0.1767 | 0.4482 | 1.29 | 1.14 | 1.06 |

#### Limits

A mass's error bar is its largest change when a tenth of the k-points is left out of the fit. That covers the sampling alone, and not the functional or the model. No Boltzmann mobility of S53 is given for holes. The holes' conductivity mass is over 3 electron masses, so they would go only about an atomic spacing between collisions, and band transport doesn't describe them. No Boltzmann mobility of S53 is given for electrons. It would need the static permittivity and the elastic constants of this cell from DFT. Whether the crystal can be doped is a question for its defects.

## Thermoelectric transport

The bands are VASP's, in r²SCAN, with a Hubbard U where the polymorph has one.

### Thermoelectric transport in TaBi6SbF40 (S45)

State S53 stands for the polymorph. Values are also given for S45, which has no share of its own. The bands, and any rates of scattering, are those of the calculation of the carriers.

### Ordering S53

#### From the bands alone

The Seebeck coefficient S is the mean entropy that a carrier takes with it, over its charge. It depends on how the time between collisions changes with energy, and not on its size, so with few carriers, all of one kind, the bands nearly settle it. Rigid bands are filled to each doping. Two simple models show how much it hangs on the scattering: one time for all carriers, and a rate in proportion to the density of states, as sound waves give. σ/τ is the conductivity for each second of that one time. A mean S is tr(σS)/tr σ, in which each direction counts by its conductivity, so off-diagonal terms can put it outside the three entries shown. The second model's rate can turn the sign of S, which is that model's doing and no prediction. Where heat excites about as many carriers as the doping gives, electrons and holes cancel in S, which then hangs on the gap and on the ratio of their times.

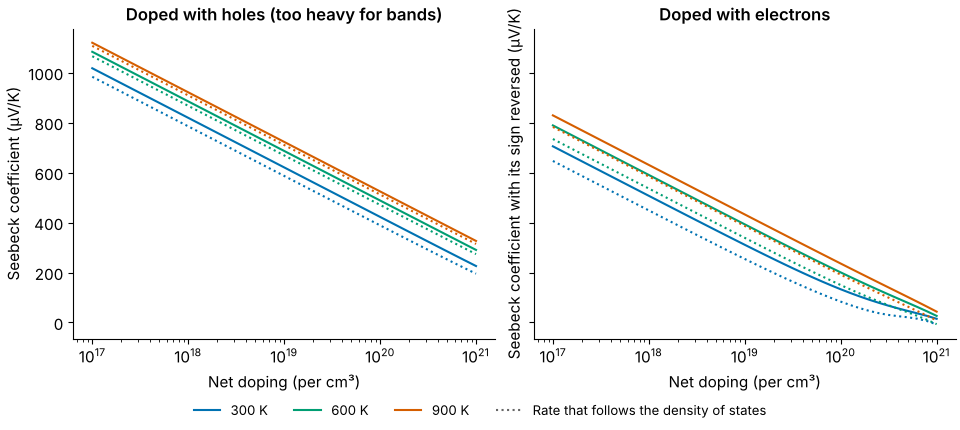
The Seebeck coefficient of state S53 of TaBi6SbF40 (S45) from its bands alone, for grains side by side. Solid lines give every carrier the same time between collisions, and dotted ones a rate of scattering in proportion to the density of states. Where the carriers are too heavy for bands, the values are only formal.

With holes, which are too heavy for band transport, so that these are formal values, BoltzTraP2's sums give the following, with S in μV/K:

| T (K) | Net doping per cm³ | Fermi level into the band (eV) | S xx | S yy | S zz | Mean S | Mean S in the second model | σ/τ (S/(m s)) |
| --- | --- | --- | --- | --- | --- | --- | --- | --- |
| 300 | 10¹⁷ | −0.267 | +1009 | +1021 | +1070 | +1018 | +984 | 3.31×10¹³ |
| 300 | 3×10¹⁷ | −0.239 | +914 | +926 | +975 | +923 | +889 | 9.93×10¹³ |
| 300 | 10¹⁸ | −0.208 | +810 | +823 | +871 | +819 | +785 | 3.31×10¹⁴ |
| 300 | 3×10¹⁸ | −0.180 | +715 | +728 | +777 | +725 | +691 | 9.93×10¹⁴ |
| 300 | 10¹⁹ | −0.148 | +612 | +624 | +673 | +621 | +587 | 3.31×10¹⁵ |
| 300 | 3×10¹⁹ | −0.120 | +517 | +530 | +578 | +526 | +492 | 9.90×10¹⁵ |
| 300 | 10²⁰ | −0.089 | +413 | +426 | +475 | +423 | +389 | 3.27×10¹⁶ |
| 300 | 3×10²⁰ | −0.060 | +319 | +332 | +381 | +328 | +295 | 9.62×10¹⁶ |
| 300 | 10²¹ | −0.026 | +215 | +230 | +279 | +226 | +195 | 2.98×10¹⁷ |
| 600 | 10¹⁷ | −0.581 | +1068 | +1089 | +1132 | +1084 | +1066 | 1.77×10¹³ |
| 600 | 3×10¹⁷ | −0.525 | +973 | +994 | +1037 | +989 | +971 | 5.30×10¹³ |
| 600 | 10¹⁸ | −0.462 | +869 | +891 | +934 | +885 | +867 | 1.77×10¹⁴ |
| 600 | 3×10¹⁸ | −0.406 | +775 | +796 | +839 | +791 | +773 | 5.30×10¹⁴ |
| 600 | 10¹⁹ | −0.343 | +671 | +692 | +735 | +687 | +669 | 1.77×10¹⁵ |
| 600 | 3×10¹⁹ | −0.286 | +576 | +598 | +641 | +592 | +574 | 5.30×10¹⁵ |
| 600 | 10²⁰ | −0.224 | +472 | +494 | +537 | +488 | +471 | 1.76×10¹⁶ |
| 600 | 3×10²⁰ | −0.167 | +378 | +399 | +442 | +394 | +376 | 5.23×10¹⁶ |
| 600 | 10²¹ | −0.102 | +274 | +296 | +339 | +291 | +274 | 1.69×10¹⁷ |
| 900 | 10¹⁷ | −0.909 | +1105 | +1122 | +1162 | +1120 | +1107 | 1.24×10¹³ |
| 900 | 3×10¹⁷ | −0.824 | +1011 | +1027 | +1068 | +1025 | +1013 | 3.72×10¹³ |
| 900 | 10¹⁸ | −0.730 | +907 | +923 | +964 | +921 | +909 | 1.24×10¹⁴ |
| 900 | 3×10¹⁸ | −0.645 | +812 | +829 | +869 | +827 | +814 | 3.72×10¹⁴ |
| 900 | 10¹⁹ | −0.552 | +709 | +725 | +766 | +723 | +711 | 1.24×10¹⁵ |
| 900 | 3×10¹⁹ | −0.467 | +614 | +630 | +671 | +628 | +616 | 3.72×10¹⁵ |
| 900 | 10²⁰ | −0.373 | +510 | +527 | +567 | +525 | +512 | 1.24×10¹⁶ |
| 900 | 3×10²⁰ | −0.287 | +415 | +432 | +472 | +430 | +418 | 3.69×10¹⁶ |
| 900 | 10²¹ | −0.192 | +312 | +328 | +369 | +326 | +314 | 1.21×10¹⁷ |

With four different tenths of the k-points left out of the fit, the mean S at 300 K and 10¹⁹ holes per cm³ is +620.5, +620.4, +620.0 and +619.8.

With electrons, BoltzTraP2's sums give the following, with S in μV/K:

| T (K) | Net doping per cm³ | Fermi level into the band (eV) | S xx | S yy | S zz | Mean S | Mean S in the second model | σ/τ (S/(m s)) |
| --- | --- | --- | --- | --- | --- | --- | --- | --- |
| 300 | 10¹⁷ | −0.149 | −711 | −711 | −692 | −705 | −647 | 2.22×10¹⁵ |
| 300 | 3×10¹⁷ | −0.120 | −616 | −617 | −598 | −611 | −552 | 6.67×10¹⁵ |
| 300 | 10¹⁸ | −0.089 | −512 | −513 | −494 | −507 | −449 | 2.22×10¹⁶ |
| 300 | 3×10¹⁸ | −0.060 | −418 | −419 | −400 | −413 | −355 | 6.65×10¹⁶ |
| 300 | 10¹⁹ | −0.027 | −317 | −317 | −297 | −311 | −254 | 2.20×10¹⁷ |
| 300 | 3×10¹⁹ | +0.006 | −228 | −228 | −206 | −221 | −167 | 6.47×10¹⁷ |
| 300 | 10²⁰ | +0.054 | −142 | −142 | −110 | −133 | −84 | 2.01×10¹⁸ |
| 300 | 3×10²⁰ | +0.120 | −81 | −82 | −26 | −69 | −31 | 4.98×10¹⁸ |
| 300 | 10²¹ | +0.248 | −19 | −18 | +27 | −15 | +8 | 1.02×10¹⁹ |
| 600 | 10¹⁷ | −0.358 | −800 | −801 | −754 | −789 | −735 | 1.75×10¹⁵ |
| 600 | 3×10¹⁷ | −0.302 | −706 | −706 | −659 | −694 | −640 | 5.24×10¹⁵ |
| 600 | 10¹⁸ | −0.239 | −602 | −602 | −555 | −591 | −536 | 1.75×10¹⁶ |
| 600 | 3×10¹⁸ | −0.182 | −508 | −508 | −461 | −496 | −442 | 5.23×10¹⁶ |
| 600 | 10¹⁹ | −0.119 | −404 | −405 | −357 | −393 | −339 | 1.73×10¹⁷ |
| 600 | 3×10¹⁹ | −0.059 | −311 | −312 | −263 | −300 | −246 | 5.11×10¹⁷ |
| 600 | 10²⁰ | +0.014 | −212 | −213 | −160 | −201 | −150 | 1.61×10¹⁸ |
| 600 | 3×10²⁰ | +0.097 | −127 | −127 | −68 | −116 | −72 | 4.16×10¹⁸ |
| 600 | 10²¹ | +0.233 | −30 | −29 | 0 | −26 | +7 | 8.62×10¹⁸ |
| 900 | 10¹⁷ | −0.593 | −838 | −838 | −794 | −829 | −783 | 1.34×10¹⁵ |
| 900 | 3×10¹⁷ | −0.508 | −744 | −744 | −699 | −734 | −688 | 4.00×10¹⁵ |
| 900 | 10¹⁸ | −0.415 | −640 | −640 | −596 | −631 | −584 | 1.33×10¹⁶ |
| 900 | 3×10¹⁸ | −0.329 | −545 | −545 | −501 | −536 | −490 | 4.00×10¹⁶ |
| 900 | 10¹⁹ | −0.235 | −442 | −442 | −397 | −432 | −386 | 1.33×10¹⁷ |
| 900 | 3×10¹⁹ | −0.148 | −347 | −347 | −303 | −338 | −293 | 3.92×10¹⁷ |
| 900 | 10²⁰ | −0.047 | −245 | −245 | −200 | −236 | −192 | 1.25×10¹⁸ |
| 900 | 3×10²⁰ | +0.058 | −152 | −152 | −109 | −144 | −103 | 3.29×10¹⁸ |
| 900 | 10²¹ | +0.211 | −44 | −44 | −38 | −43 | −8 | 7.06×10¹⁸ |

With four different tenths of the k-points left out of the fit, the mean S at 300 K and 10¹⁹ electrons per cm³ is −310.5, −310.7, −311.7 and −309.0.

### Ordering S45

#### From the bands alone

The Seebeck coefficient S is the mean entropy that a carrier takes with it, over its charge. It depends on how the time between collisions changes with energy, and not on its size, so with few carriers, all of one kind, the bands nearly settle it. Rigid bands are filled to each doping. Two simple models show how much it hangs on the scattering: one time for all carriers, and a rate in proportion to the density of states, as sound waves give. σ/τ is the conductivity for each second of that one time. A mean S is tr(σS)/tr σ, in which each direction counts by its conductivity, so off-diagonal terms can put it outside the three entries shown. The second model's rate can turn the sign of S, which is that model's doing and no prediction. Where heat excites about as many carriers as the doping gives, electrons and holes cancel in S, which then hangs on the gap and on the ratio of their times.

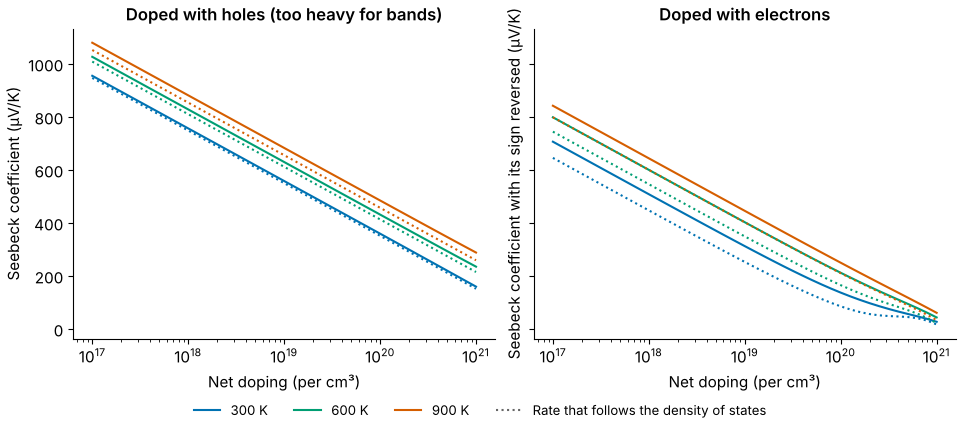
The Seebeck coefficient of state S45 of TaBi6SbF40 from its bands alone, for grains side by side. Solid lines give every carrier the same time between collisions, and dotted ones a rate of scattering in proportion to the density of states. Where the carriers are too heavy for bands, the values are only formal.

With holes, which are too heavy for band transport, so that these are formal values, BoltzTraP2's sums give the following, with S in μV/K:

| T (K) | Net doping per cm³ | Fermi level into the band (eV) | S xx | S yy | S zz | Mean S | Mean S in the second model | σ/τ (S/(m s)) |
| --- | --- | --- | --- | --- | --- | --- | --- | --- |
| 300 | 10¹⁷ | −0.258 | +936 | +1018 | +1094 | +955 | +947 | 4.54×10¹³ |
| 300 | 3×10¹⁷ | −0.229 | +841 | +924 | +999 | +860 | +852 | 1.36×10¹⁴ |
| 300 | 10¹⁸ | −0.198 | +738 | +820 | +896 | +757 | +749 | 4.54×10¹⁴ |
| 300 | 3×10¹⁸ | −0.170 | +643 | +725 | +801 | +662 | +654 | 1.36×10¹⁵ |
| 300 | 10¹⁹ | −0.139 | +539 | +621 | +697 | +558 | +550 | 4.53×10¹⁵ |
| 300 | 3×10¹⁹ | −0.110 | +444 | +527 | +603 | +464 | +455 | 1.35×10¹⁶ |
| 300 | 10²⁰ | −0.079 | +340 | +423 | +501 | +360 | +351 | 4.45×10¹⁶ |
| 300 | 3×10²⁰ | −0.049 | +244 | +329 | +410 | +264 | +256 | 1.29×10¹⁷ |
| 300 | 10²¹ | −0.014 | +135 | +227 | +320 | +160 | +152 | 3.74×10¹⁷ |
| 600 | 10¹⁷ | −0.557 | +996 | +1070 | +1207 | +1027 | +1009 | 2.18×10¹³ |
| 600 | 3×10¹⁷ | −0.500 | +901 | +975 | +1112 | +932 | +914 | 6.54×10¹³ |
| 600 | 10¹⁸ | −0.438 | +798 | +871 | +1008 | +828 | +810 | 2.18×10¹⁴ |
| 600 | 3×10¹⁸ | −0.381 | +703 | +777 | +914 | +734 | +716 | 6.54×10¹⁴ |
| 600 | 10¹⁹ | −0.319 | +599 | +673 | +810 | +630 | +612 | 2.18×10¹⁵ |
| 600 | 3×10¹⁹ | −0.262 | +504 | +578 | +715 | +535 | +517 | 6.52×10¹⁵ |
| 600 | 10²⁰ | −0.200 | +401 | +474 | +612 | +432 | +413 | 2.16×10¹⁶ |
| 600 | 3×10²⁰ | −0.142 | +306 | +380 | +517 | +337 | +319 | 6.35×10¹⁶ |
| 600 | 10²¹ | −0.076 | +202 | +276 | +412 | +235 | +215 | 1.97×10¹⁷ |
| 900 | 10¹⁷ | −0.877 | +1048 | +1102 | +1213 | +1080 | +1052 | 1.39×10¹³ |
| 900 | 3×10¹⁷ | −0.792 | +954 | +1007 | +1118 | +985 | +958 | 4.16×10¹³ |
| 900 | 10¹⁸ | −0.698 | +850 | +903 | +1014 | +881 | +854 | 1.39×10¹⁴ |
| 900 | 3×10¹⁸ | −0.613 | +755 | +808 | +919 | +787 | +759 | 4.16×10¹⁴ |
| 900 | 10¹⁹ | −0.520 | +651 | +705 | +816 | +683 | +656 | 1.39×10¹⁵ |
| 900 | 3×10¹⁹ | −0.434 | +557 | +610 | +721 | +588 | +561 | 4.15×10¹⁵ |
| 900 | 10²⁰ | −0.341 | +453 | +506 | +617 | +485 | +457 | 1.38×10¹⁶ |
| 900 | 3×10²⁰ | −0.255 | +359 | +412 | +522 | +391 | +363 | 4.09×10¹⁶ |
| 900 | 10²¹ | −0.158 | +256 | +308 | +417 | +288 | +259 | 1.31×10¹⁷ |

With four different tenths of the k-points left out of the fit, the mean S at 300 K and 10¹⁹ holes per cm³ is +558.0, +557.8, +557.4 and +557.8.

With electrons, BoltzTraP2's sums give the following, with S in μV/K:

| T (K) | Net doping per cm³ | Fermi level into the band (eV) | S xx | S yy | S zz | Mean S | Mean S in the second model | σ/τ (S/(m s)) |
| --- | --- | --- | --- | --- | --- | --- | --- | --- |
| 300 | 10¹⁷ | −0.150 | −714 | −715 | −683 | −706 | −645 | 2.18×10¹⁵ |
| 300 | 3×10¹⁷ | −0.121 | −619 | −620 | −589 | −612 | −551 | 6.54×10¹⁵ |
| 300 | 10¹⁸ | −0.090 | −516 | −516 | −485 | −508 | −447 | 2.18×10¹⁶ |
| 300 | 3×10¹⁸ | −0.061 | −422 | −422 | −391 | −414 | −354 | 6.52×10¹⁶ |
| 300 | 10¹⁹ | −0.028 | −320 | −321 | −288 | −312 | −253 | 2.15×10¹⁷ |
| 300 | 3×10¹⁹ | +0.005 | −232 | −233 | −196 | −223 | −166 | 6.30×10¹⁷ |
| 300 | 10²⁰ | +0.052 | −147 | −148 | −100 | −137 | −85 | 1.94×10¹⁸ |
| 300 | 3×10²⁰ | +0.116 | −87 | −88 | −18 | −78 | −49 | 4.89×10¹⁸ |
| 300 | 10²¹ | +0.260 | −28 | −27 | +21 | −27 | −17 | 1.31×10¹⁹ |
| 600 | 10¹⁷ | −0.359 | −810 | −811 | −744 | −799 | −744 | 1.77×10¹⁵ |
| 600 | 3×10¹⁷ | −0.302 | −715 | −716 | −649 | −704 | −650 | 5.31×10¹⁵ |
| 600 | 10¹⁸ | −0.240 | −612 | −612 | −546 | −600 | −546 | 1.77×10¹⁶ |
| 600 | 3×10¹⁸ | −0.183 | −517 | −518 | −451 | −506 | −452 | 5.30×10¹⁶ |
| 600 | 10¹⁹ | −0.120 | −414 | −415 | −347 | −403 | −349 | 1.76×10¹⁷ |
| 600 | 3×10¹⁹ | −0.060 | −321 | −322 | −253 | −310 | −258 | 5.21×10¹⁷ |
| 600 | 10²⁰ | +0.013 | −223 | −223 | −150 | −212 | −165 | 1.66×10¹⁸ |
| 600 | 3×10²⁰ | +0.097 | −139 | −139 | −57 | −130 | −97 | 4.51×10¹⁸ |
| 600 | 10²¹ | +0.251 | −45 | −43 | +2 | −43 | −22 | 1.17×10¹⁹ |
| 900 | 10¹⁷ | −0.591 | −851 | −851 | −783 | −842 | −798 | 1.49×10¹⁵ |
| 900 | 3×10¹⁷ | −0.506 | −756 | −756 | −688 | −747 | −704 | 4.48×10¹⁵ |
| 900 | 10¹⁸ | −0.413 | −652 | −652 | −584 | −644 | −600 | 1.49×10¹⁶ |
| 900 | 3×10¹⁸ | −0.327 | −558 | −558 | −490 | −549 | −506 | 4.48×10¹⁶ |
| 900 | 10¹⁹ | −0.233 | −454 | −454 | −386 | −446 | −402 | 1.49×10¹⁷ |
| 900 | 3×10¹⁹ | −0.145 | −360 | −360 | −291 | −352 | −309 | 4.42×10¹⁷ |
| 900 | 10²⁰ | −0.044 | −258 | −257 | −188 | −250 | −210 | 1.43×10¹⁸ |
| 900 | 3×10²⁰ | +0.064 | −166 | −165 | −97 | −160 | −127 | 3.95×10¹⁸ |
| 900 | 10²¹ | +0.231 | −61 | −59 | −38 | −61 | −34 | 1.00×10¹⁹ |

With four different tenths of the k-points left out of the fit, the mean S at 300 K and 10¹⁹ electrons per cm³ is −313.4, −314.2, −314.1 and −311.0.

#### Limits

The error bar on a Seebeck coefficient from the bands alone is its largest change when a tenth of the k-points is left out of the fit. That covers the sampling alone, and not the functional or the model. No power factor of S53 is given for holes. The holes' conductivity mass is over 3 electron masses, so they would go only about an atomic spacing between collisions, and band transport doesn't describe them. No power factor of S53 is given for electrons. It would need the static permittivity and the elastic constants of this cell from DFT. The holes are so heavy that they may hop, and the Seebeck coefficient of a band then doesn't apply. The bands are taken as rigid, and as they are at 0 K. Whether the crystal can be doped so far, or survives these temperatures, isn't decided here.
